# Simulated properties of Na8Li7Ga7Cu8Br30, polymorph S8

The nominal charges in Na8Li7Ga7Cu8Br30 are Na +1, Li +1, Ga +1, Cu +1 and Br -1. A structure search gave the polymorphs and their orderings their names. “The learned potential” is the interatomic potential of that search. Our DFT code, like VASP, is a plane-wave DFT code. These logs supplement a report on the compound, whose other calculations supply the inputs that aren't derived here.

S8, an ordered state, as relaxed in r²SCAN+rVV10 with no U, in fractional coordinates:
P1; a 10.659, b 12.459, c 13.202, α 111.3, β 97.0, γ 110.4
Na 0.457 0.458 0.966
Na 0.357 0.422 0.270
Na 0.794 0.368 0.891
Na 0.556 0.006 0.847
Na 0.116 0.044 0.203
Na 0.213 0.343 0.536
Na 0.038 0.980 0.537
Na 0.958 0.217 0.052
Li 0.815 0.158 0.303
Li 0.872 0.647 0.181
Li 0.629 0.304 0.153
Li 0.401 0.939 0.126
Li 0.186 0.571 0.105
Li 0.476 0.216 0.390
Li 0.057 0.507 0.343
Ga 0.719 0.868 0.006
Ga 0.242 0.109 0.917
Ga 0.907 0.484 0.599
Ga 0.647 0.043 0.572
Ga 0.050 0.700 0.891
Ga 0.762 0.647 0.450
Ga 0.665 0.562 0.754
Cu 0.621 0.850 0.275
Cu 0.386 0.762 0.537
Cu 0.669 0.631 0.604
Cu 0.483 0.738 0.931
Cu 0.005 0.265 0.740
Cu 0.887 0.670 0.731
Cu 0.370 0.172 0.630
Cu 0.167 0.781 0.602
Br 0.077 0.282 0.293
Br 0.839 0.922 0.216
Br 0.630 0.532 0.228
Br 0.165 0.581 0.571
Br 0.927 0.254 0.554
Br 0.737 0.863 0.449
Br 0.326 0.835 0.901
Br 0.083 0.494 0.876
Br 0.838 0.143 0.809
Br 0.385 0.166 0.177
Br 0.134 0.794 0.115
Br 0.936 0.456 0.128
Br 0.466 0.431 0.478
Br 0.239 0.098 0.434
Br 0.001 0.727 0.396
Br 0.579 0.792 0.672
Br 0.422 0.530 0.776
Br 0.206 0.208 0.740
Br 0.696 0.104 0.091
Br 0.441 0.700 0.101
Br 0.227 0.351 0.043
Br 0.791 0.381 0.374
Br 0.564 0.039 0.333
Br 0.308 0.649 0.338
Br 0.013 0.852 0.699
Br 0.610 0.318 0.674
Br 0.367 0.972 0.641
Br 0.954 0.967 0.977
Br 0.747 0.595 0.968
Br 0.536 0.249 0.941
Na has 5 to 7 Br at 2.80–3.36 Å; Li has 4 to 6 Br at 2.54–3.07 Å; Ga has 3 to 6 Br at 2.52–3.32 Å (uncounted ones from 3.23); Cu has 1 to 4 Br at 2.36–2.77 Å (uncounted ones from 2.85); Cu–Cu contacts of 2.47 Å; Ga–Cu contacts of 2.31–2.41 Å.
By those neighbours, the Na polyhedra share corners and edges with one another and form sheets; the Li polyhedra share corners and edges with one another and form chains; the Ga polyhedra share corners with one another and form isolated groups; the Cu polyhedra share corners with one another and form isolated groups. All the bonds between cations and anions together form a three-dimensional network.

A calculation below may use another cell or other axes, or relax the structure again.

## Charges and bonding of Na8Li7Ga7Cu8Br30 in polymorph S8

It is one ordered structure, in space group P1.

Bader's analysis divides space at the surfaces across which the electron density has no gradient, so that each nucleus has a basin. The basins were found in the density of all electrons, rebuilt from the projector-augmented waves, with the weights of Yu and Trinkle in critic2. The smooth valence density was then added up in them, since a grid can't resolve the cusps at the nuclei.

The cell has 60 atoms, and these vectors in Å, which fix the axes x, y and z and all fractional coordinates: a₁ = (10.6589, 0.0236, 0.0003); a₂ = (-4.3612, 11.6711, 0.0198); a₃ = (-1.5916, -5.7391, 11.7817). The density is that of r²SCAN+rVV10 in VASP at 600 eV, on a 2×2×2 mesh of k-points, and is tabulated on a grid of 180×216×240 points.

```
       N       E                     dE             d eps       ncg     rms          rms(c)
DAV:   1    -0.672352661586E+03   -0.67235E+03   -0.73986E-03  5120   0.578E-02    0.150E+00
DAV:   2    -0.672352609475E+03    0.52111E-04   -0.23400E-04  4672   0.352E-02    0.143E+00
DAV:   3    -0.672351279532E+03    0.13299E-02   -0.48614E-04  5976   0.109E-01    0.334E-01
DAV:   4    -0.672351489525E+03   -0.20999E-03   -0.76641E-05  4640   0.494E-02    0.124E-01
DAV:   5    -0.672351397006E+03    0.92519E-04   -0.53468E-05  4072   0.688E-02    0.246E-01
DAV:   6    -0.672351364373E+03    0.32633E-04   -0.21646E-04  4176   0.135E-01    0.134E-01
DAV:   7    -0.672351390983E+03   -0.26610E-04   -0.31090E-05  3792   0.185E-02    0.741E-02
DAV:   8    -0.672351393835E+03   -0.28521E-05   -0.69635E-06  3120   0.999E-03
   1 F= -.67235139E+03 E0= -.67235139E+03  d E =-.272557E-26
```

This is critic2's table, with the atoms in order of atomic number. Volumes are in bohr³, each of 0.14818 Å³. The last column has the valence electrons in each basin, and the columns cp, ncp and mult, which label the sites, aren't used. Nor are Pop and Lap, the sums of the whole density and its Laplacian, which the cusps spoil.

```
* Integrated atomic properties
# Integrable properties 1 to 4
# Id   cp   ncp   Name  Z   mult     Volume            Pop             Lap          electrons
  1    1    1      Li   3   --   2.75484487E+01  2.08643959E+00 -1.44158954E-01  2.08661766E+00
  2    2    2      Li   3   --   2.95674971E+01  2.08458477E+00 -5.00097142E+00  2.08459041E+00
  3    3    3      Li   3   --   2.73125655E+01  2.08973081E+00 -1.59226803E-01  2.08999280E+00
  4    4    4      Li   3   --   2.83539450E+01  2.08610546E+00  4.69691694E-01  2.08588754E+00
  5    5    5      Li   3   --   2.76739176E+01  2.08648374E+00  8.48294017E-01  2.08663003E+00
  6    6    6      Li   3   --   2.82526675E+01  2.09162019E+00  1.08494554E-01  2.09176072E+00
  7    7    7      Li   3   --   2.71809524E+01  2.08737423E+00  3.77955335E-01  2.08755728E+00
  8    8    8      Na   11  --   6.58411677E+01  1.01108377E+01 -3.41875798E-01  6.12473724E+00
  9    9    9      Na   11  --   6.36912086E+01  1.01016401E+01  1.14759738E-01  6.13638894E+00
  10   10   10     Na   11  --   6.30289264E+01  1.01141731E+01 -1.48822823E-01  6.13674161E+00
  11   11   11     Na   11  --   6.68229685E+01  1.02563538E+01  4.75595663E-01  6.12537243E+00
  12   12   12     Na   11  --   6.28749368E+01  1.01558612E+01  2.76898521E-01  6.13557085E+00
  13   13   13     Na   11  --   6.68746751E+01  1.00951486E+01  1.64267226E+00  6.12403692E+00
  14   14   14     Na   11  --   6.85218122E+01  1.02192863E+01  8.59141471E-01  6.12438289E+00
  15   15   15     Na   11  --   6.18250760E+01  1.00760724E+01 -1.58630241E-01  6.13876843E+00
  16   16   16     Cu   29  --   1.03429522E+02  2.84635716E+01 -1.14166104E+00  1.04586617E+01
  17   17   17     Cu   29  --   1.05541852E+02  2.76569943E+01  4.74324524E-01  1.05060687E+01
  18   18   18     Cu   29  --   1.02772905E+02  2.81649177E+01 -5.90467813E-01  1.07236132E+01
  19   19   19     Cu   29  --   1.07666985E+02  2.78780930E+01  1.74814272E+00  1.06245994E+01
  20   20   20     Cu   29  --   1.05841103E+02  2.78909396E+01  5.05746146E+00  1.04760544E+01
  21   21   21     Cu   29  --   1.09577463E+02  2.79522301E+01  1.05789971E+00  1.08905419E+01
  22   22   22     Cu   29  --   1.03984918E+02  2.77068322E+01  8.98521671E+00  1.04814109E+01
  23   23   23     Cu   29  --   9.80634303E+01  2.76990799E+01 -1.09843669E+00  1.04916864E+01
  24   24   24     Ga   31  --   1.31337341E+02  2.93364292E+01 -3.94901856E-01  1.22963624E+01
  25   25   25     Ga   31  --   1.63121028E+02  2.93375815E+01 -1.13499462E-01  1.23282896E+01
  26   26   26     Ga   31  --   1.38196274E+02  2.93173903E+01  5.80016460E+00  1.23214639E+01
  27   27   27     Ga   31  --   1.59117607E+02  2.96079070E+01  4.63455107E-01  1.23296714E+01
  28   28   28     Ga   31  --   1.31385694E+02  3.61633401E+01 -1.40294922E+01  1.22741426E+01
  29   29   29     Ga   31  --   1.27576573E+02  2.99944058E+01  1.34646555E+00  1.22971375E+01
  30   30   30     Ga   31  --   1.11908507E+02  2.92369849E+01 -1.19867712E-01  1.22144566E+01
  31   31   31     Br   35  --   2.69284838E+02  3.51420227E+01 -8.93061996E+00  7.88485076E+00
  32   32   32     Br   35  --   2.48318266E+02  3.91574087E+01  7.52180378E-01  7.69539835E+00
  33   33   33     Br   35  --   2.55433981E+02  3.46033305E+01  1.62292164E+00  7.76579244E+00
  34   34   34     Br   35  --   2.27597087E+02  3.45859973E+01  1.44331493E+00  7.63000795E+00
  35   35   35     Br   35  --   2.46465448E+02  4.66410121E+01  7.13806211E-01  7.67316102E+00
  36   36   36     Br   35  --   2.30029296E+02  3.45270709E+01  6.66661993E-01  7.63053345E+00
  37   37   37     Br   35  --   2.44070682E+02  3.46030524E+01  3.63190396E+00  7.68261590E+00
  38   38   38     Br   35  --   2.38660895E+02  3.54599749E+01  1.44588149E+01  7.68279687E+00
  39   39   39     Br   35  --   2.59587578E+02  3.81404799E+01  8.85810543E-01  7.71451111E+00
  40   40   40     Br   35  --   2.67354186E+02  3.47140465E+01  9.26056870E-03  7.87476638E+00
  41   41   41     Br   35  --   2.75747256E+02  3.46951448E+01  3.14499657E+00  7.73999102E+00
  42   42   42     Br   35  --   2.62992051E+02  3.46756164E+01 -8.42918040E-01  7.89478968E+00
  43   43   43     Br   35  --   2.41012702E+02  3.75199973E+01 -4.76595493E+00  7.73927417E+00
  44   44   44     Br   35  --   2.75611445E+02  4.00353336E+01 -3.20278776E+00  7.77507109E+00
  45   45   45     Br   35  --   2.46100516E+02  3.93990008E+01  5.02583985E-01  7.72007037E+00
  46   46   46     Br   35  --   2.34585509E+02  3.68527498E+01  2.57547686E+00  7.59809499E+00
  47   47   47     Br   35  --   2.28498423E+02  3.48648556E+01  6.82667227E-03  7.59666366E+00
  48   48   48     Br   35  --   2.23938408E+02  3.55652183E+01 -3.11246732E+00  7.65641454E+00
  49   49   49     Br   35  --   2.48876811E+02  3.51741350E+01  1.42014300E+00  7.82582450E+00
  50   50   50     Br   35  --   2.26649324E+02  3.52363115E+01 -1.55132386E+00  7.68629177E+00
  51   51   51     Br   35  --   2.51152467E+02  3.50309500E+01  1.03139013E+00  7.80354852E+00
  52   52   52     Br   35  --   2.44533124E+02  3.49082582E+01  3.35866617E+00  7.76887206E+00
  53   53   53     Br   35  --   2.60258127E+02  3.46321813E+01  1.27777767E+00  7.79806025E+00
  54   54   54     Br   35  --   2.69985210E+02  3.60707085E+01 -5.33371535E+00  7.73364881E+00
  55   55   55     Br   35  --   2.20190422E+02  3.44262639E+01  1.15545219E+00  7.58104785E+00
  56   56   56     Br   35  --   2.34758577E+02  3.74666605E+01 -2.08945751E+00  7.63436707E+00
  57   57   57     Br   35  --   2.17492968E+02  4.19742097E+01 -1.25447605E+01  7.60590430E+00
  58   58   58     Br   35  --   2.48399037E+02  3.45904461E+01  3.16872121E-02  7.67670408E+00
  59   59   59     Br   35  --   2.40600876E+02  3.45374851E+01 -1.03242104E+00  7.74649608E+00
  60   60   60     Br   35  --   2.54104069E+02  3.49175756E+01 -1.94787019E+00  7.81123400E+00
------------------------------------------------------------------------------------------------
  Sum                            9.90718155E+03  1.62229591E+03  6.24944541E-12  4.65999999E+02
```

critic2 took 33.1 s, reading the grids included, with 16 threads (AMD EPYC).

The basins hold 466.000 of the cell's 466 valence electrons, and fill 1468.09 of its 1468.09 Å³. An atom's charge is the valence count that the calculation gives it, less the electrons N in its basin. Its radius is that of a sphere of the basin's volume.

| Site | Atoms | Fractional position | Valence | N | Charge (e) | Volume (Å³) | Radius (Å) |
| --- | --- | --- | --- | --- | --- | --- | --- |
| Na1 | 1 | 0.457 0.458 0.966 | 7 | 6.125 | +0.875 | 9.76 | 1.33 |
| Na2 | 1 | 0.357 0.422 0.270 | 7 | 6.136 | +0.864 | 9.44 | 1.31 |
| Na3 | 1 | 0.794 0.368 0.891 | 7 | 6.137 | +0.863 | 9.34 | 1.31 |
| Na4 | 1 | 0.556 0.006 0.847 | 7 | 6.125 | +0.875 | 9.90 | 1.33 |
| Na5 | 1 | 0.116 0.044 0.203 | 7 | 6.136 | +0.864 | 9.32 | 1.31 |
| Na6 | 1 | 0.213 0.343 0.536 | 7 | 6.124 | +0.876 | 9.91 | 1.33 |
| Na7 | 1 | 0.038 0.980 0.537 | 7 | 6.124 | +0.876 | 10.15 | 1.34 |
| Na8 | 1 | 0.958 0.217 0.052 | 7 | 6.139 | +0.861 | 9.16 | 1.30 |
| Li1 | 1 | 0.815 0.158 0.303 | 3 | 2.087 | +0.913 | 4.08 | 0.99 |
| Li2 | 1 | 0.872 0.647 0.181 | 3 | 2.085 | +0.915 | 4.38 | 1.02 |
| Li3 | 1 | 0.629 0.304 0.153 | 3 | 2.090 | +0.910 | 4.05 | 0.99 |
| Li4 | 1 | 0.401 0.939 0.126 | 3 | 2.086 | +0.914 | 4.20 | 1.00 |
| Li5 | 1 | 0.186 0.571 0.105 | 3 | 2.087 | +0.913 | 4.10 | 0.99 |
| Li6 | 1 | 0.476 0.216 0.390 | 3 | 2.092 | +0.908 | 4.19 | 1.00 |
| Li7 | 1 | 0.057 0.507 0.343 | 3 | 2.088 | +0.912 | 4.03 | 0.99 |
| Ga1 | 1 | 0.719 0.868 0.006 | 13 | 12.296 | +0.704 | 19.46 | 1.67 |
| Ga2 | 1 | 0.242 0.109 0.917 | 13 | 12.328 | +0.672 | 24.17 | 1.79 |
| Ga3 | 1 | 0.907 0.484 0.599 | 13 | 12.322 | +0.678 | 20.48 | 1.70 |
| Ga4 | 1 | 0.647 0.043 0.572 | 13 | 12.330 | +0.670 | 23.58 | 1.78 |
| Ga5 | 1 | 0.050 0.700 0.891 | 13 | 12.274 | +0.726 | 19.47 | 1.67 |
| Ga6 | 1 | 0.762 0.647 0.450 | 13 | 12.297 | +0.703 | 18.90 | 1.65 |
| Ga7 | 1 | 0.665 0.562 0.754 | 13 | 12.214 | +0.786 | 16.58 | 1.58 |
| Cu1 | 1 | 0.621 0.850 0.275 | 11 | 10.459 | +0.541 | 15.33 | 1.54 |
| Cu2 | 1 | 0.386 0.762 0.537 | 11 | 10.506 | +0.494 | 15.64 | 1.55 |
| Cu3 | 1 | 0.669 0.631 0.604 | 11 | 10.724 | +0.276 | 15.23 | 1.54 |
| Cu4 | 1 | 0.483 0.738 0.931 | 11 | 10.625 | +0.375 | 15.95 | 1.56 |
| Cu5 | 1 | 0.005 0.265 0.740 | 11 | 10.476 | +0.524 | 15.68 | 1.55 |
| Cu6 | 1 | 0.887 0.670 0.731 | 11 | 10.890 | +0.110 | 16.24 | 1.57 |
| Cu7 | 1 | 0.370 0.172 0.630 | 11 | 10.481 | +0.519 | 15.41 | 1.54 |
| Cu8 | 1 | 0.167 0.781 0.602 | 11 | 10.492 | +0.508 | 14.53 | 1.51 |
| Br1 | 1 | 0.077 0.282 0.293 | 7 | 7.885 | -0.885 | 39.90 | 2.12 |
| Br2 | 1 | 0.839 0.922 0.216 | 7 | 7.695 | -0.695 | 36.80 | 2.06 |
| Br3 | 1 | 0.630 0.532 0.228 | 7 | 7.766 | -0.766 | 37.85 | 2.08 |
| Br4 | 1 | 0.165 0.581 0.571 | 7 | 7.630 | -0.630 | 33.73 | 2.00 |
| Br5 | 1 | 0.927 0.254 0.554 | 7 | 7.673 | -0.673 | 36.52 | 2.06 |
| Br6 | 1 | 0.737 0.863 0.449 | 7 | 7.630 | -0.630 | 34.09 | 2.01 |
| Br7 | 1 | 0.326 0.835 0.901 | 7 | 7.683 | -0.683 | 36.17 | 2.05 |
| Br8 | 1 | 0.083 0.494 0.876 | 7 | 7.683 | -0.683 | 35.37 | 2.04 |
| Br9 | 1 | 0.838 0.143 0.809 | 7 | 7.715 | -0.715 | 38.47 | 2.09 |
| Br10 | 1 | 0.385 0.166 0.177 | 7 | 7.875 | -0.875 | 39.62 | 2.11 |
| Br11 | 1 | 0.134 0.794 0.115 | 7 | 7.740 | -0.740 | 40.86 | 2.14 |
| Br12 | 1 | 0.936 0.456 0.128 | 7 | 7.895 | -0.895 | 38.97 | 2.10 |
| Br13 | 1 | 0.466 0.431 0.478 | 7 | 7.739 | -0.739 | 35.71 | 2.04 |
| Br14 | 1 | 0.239 0.098 0.434 | 7 | 7.775 | -0.775 | 40.84 | 2.14 |
| Br15 | 1 | 0.001 0.727 0.396 | 7 | 7.720 | -0.720 | 36.47 | 2.06 |
| Br16 | 1 | 0.579 0.792 0.672 | 7 | 7.598 | -0.598 | 34.76 | 2.02 |
| Br17 | 1 | 0.422 0.530 0.776 | 7 | 7.597 | -0.597 | 33.86 | 2.01 |
| Br18 | 1 | 0.206 0.208 0.740 | 7 | 7.656 | -0.656 | 33.18 | 1.99 |
| Br19 | 1 | 0.696 0.104 0.091 | 7 | 7.826 | -0.826 | 36.88 | 2.06 |
| Br20 | 1 | 0.441 0.700 0.101 | 7 | 7.686 | -0.686 | 33.59 | 2.00 |
| Br21 | 1 | 0.227 0.351 0.043 | 7 | 7.803 | -0.803 | 37.22 | 2.07 |
| Br22 | 1 | 0.791 0.381 0.374 | 7 | 7.769 | -0.769 | 36.24 | 2.05 |
| Br23 | 1 | 0.564 0.039 0.333 | 7 | 7.798 | -0.798 | 38.57 | 2.10 |
| Br24 | 1 | 0.308 0.649 0.338 | 7 | 7.734 | -0.734 | 40.01 | 2.12 |
| Br25 | 1 | 0.013 0.852 0.699 | 7 | 7.581 | -0.581 | 32.63 | 1.98 |
| Br26 | 1 | 0.610 0.318 0.674 | 7 | 7.634 | -0.634 | 34.79 | 2.03 |
| Br27 | 1 | 0.367 0.972 0.641 | 7 | 7.606 | -0.606 | 32.23 | 1.97 |
| Br28 | 1 | 0.954 0.967 0.977 | 7 | 7.677 | -0.677 | 36.81 | 2.06 |
| Br29 | 1 | 0.747 0.595 0.968 | 7 | 7.747 | -0.747 | 35.65 | 2.04 |
| Br30 | 1 | 0.536 0.249 0.941 | 7 | 7.811 | -0.811 | 37.65 | 2.08 |

For an error bar the charges were found again in r²SCAN with lighter settings: 500 eV, a 1×1×1 mesh, a grid of 150×180×192 points and no rVV10.

```
* Integrated atomic properties
# Integrable properties 1 to 4
# Id   cp   ncp   Name  Z   mult     Volume            Pop             Lap          electrons
  1    1    1      Li   3   --   2.78473236E+01  2.08677784E+00 -8.28652017E-03  2.08725133E+00
  2    2    2      Li   3   --   2.97452838E+01  2.08446262E+00  3.45620107E-01  2.08469512E+00
  3    3    3      Li   3   --   2.75388289E+01  2.08940151E+00  1.22965703E-01  2.09030548E+00
  4    4    4      Li   3   --   2.85813900E+01  2.08776315E+00 -3.72555421E-01  2.08615157E+00
  5    5    5      Li   3   --   2.79748744E+01  2.08817598E+00  1.11059959E+01  2.08747022E+00
  6    6    6      Li   3   --   2.84875798E+01  2.09186815E+00 -1.11893955E-01  2.09197765E+00
  7    7    7      Li   3   --   2.74357814E+01  2.08725838E+00  6.25569638E-02  2.08803004E+00
  8    8    8      Na   11  --   6.60006037E+01  1.00131703E+01 -5.18454237E-01  6.12383916E+00
  9    9    9      Na   11  --   6.38098735E+01  1.01038332E+01  2.73261008E-01  6.13554052E+00
  10   10   10     Na   11  --   6.31972778E+01  1.03899420E+01 -2.00051944E-01  6.13603269E+00
  11   11   11     Na   11  --   6.69124670E+01  9.99852579E+00 -3.85829798E-01  6.12398843E+00
  12   12   12     Na   11  --   6.30090410E+01  1.01572012E+01 -1.47623443E+00  6.13477227E+00
  13   13   13     Na   11  --   6.70483265E+01  1.04629050E+01 -1.34696316E+00  6.12327542E+00
  14   14   14     Na   11  --   6.87585022E+01  1.00293318E+01  1.78434389E+00  6.12340168E+00
  15   15   15     Na   11  --   6.19621863E+01  1.02657104E+01  1.14609133E+00  6.13873341E+00
  16   16   16     Cu   29  --   1.03265933E+02  3.02357928E+01  8.90276365E-01  1.04554852E+01
  17   17   17     Cu   29  --   1.05471464E+02  3.41683893E+01 -3.26085366E-01  1.05057181E+01
  18   18   18     Cu   29  --   1.02631491E+02  2.75679807E+01  1.13611414E+00  1.07190963E+01
  19   19   19     Cu   29  --   1.07543738E+02  2.75277391E+01 -1.88704882E+00  1.06208149E+01
  20   20   20     Cu   29  --   1.05655566E+02  2.98357107E+01 -6.48444710E+00  1.04734298E+01
  21   21   21     Cu   29  --   1.09395773E+02  2.78195460E+01 -2.77429760E-01  1.08832258E+01
  22   22   22     Cu   29  --   1.03956459E+02  2.78028255E+01  6.81229451E+01  1.04794988E+01
  23   23   23     Cu   29  --   9.80923997E+01  2.73832217E+01 -1.72764081E+00  1.04898743E+01
  24   24   24     Ga   31  --   1.31453613E+02  3.34078823E+01  4.88350501E+00  1.22945155E+01
  25   25   25     Ga   31  --   1.63253800E+02  2.92628970E+01  2.08216818E-01  1.23301212E+01
  26   26   26     Ga   31  --   1.38002756E+02  3.67119012E+01 -6.11278181E+00  1.23177475E+01
  27   27   27     Ga   31  --   1.58931137E+02  3.24624365E+01 -3.30910623E+00  1.23253360E+01
  28   28   28     Ga   31  --   1.31323947E+02  2.92162342E+01  2.28187745E-01  1.22731997E+01
  29   29   29     Ga   31  --   1.27529747E+02  2.94296950E+01 -2.64598369E+00  1.22984234E+01
  30   30   30     Ga   31  --   1.11864122E+02  2.93050178E+01 -3.05312520E+00  1.22149414E+01
  31   31   31     Br   35  --   2.69131745E+02  3.43583397E+01  1.64027275E+00  7.88610748E+00
  32   32   32     Br   35  --   2.48335620E+02  3.46326126E+01 -7.58292507E+00  7.69670202E+00
  33   33   33     Br   35  --   2.55516490E+02  3.46660736E+01  2.74629129E+00  7.77074672E+00
  34   34   34     Br   35  --   2.27571434E+02  3.47537321E+01 -1.42191737E+00  7.63078487E+00
  35   35   35     Br   35  --   2.46359613E+02  3.43389889E+01  5.86757041E+00  7.67474463E+00
  36   36   36     Br   35  --   2.30138958E+02  3.42104294E+01  6.85412138E+00  7.63278597E+00
  37   37   37     Br   35  --   2.44177641E+02  3.73530686E+01  1.96637553E+01  7.68573789E+00
  38   38   38     Br   35  --   2.38770435E+02  3.45278909E+01 -1.83054602E+00  7.68574258E+00
  39   39   39     Br   35  --   2.59507583E+02  3.43269802E+01 -9.73303341E-02  7.71497199E+00
  40   40   40     Br   35  --   2.67090392E+02  3.76123561E+01 -1.16548623E+00  7.87529785E+00
  41   41   41     Br   35  --   2.75791812E+02  4.40745801E+01 -2.17050975E-01  7.74140022E+00
  42   42   42     Br   35  --   2.62653594E+02  3.44079688E+01 -5.08095581E+00  7.89425266E+00
  43   43   43     Br   35  --   2.40879911E+02  3.49695189E+01  3.11689312E+00  7.73999329E+00
  44   44   44     Br   35  --   2.75315818E+02  3.45619219E+01  9.11051639E-01  7.77681477E+00
  45   45   45     Br   35  --   2.46013050E+02  3.72443379E+01 -7.24810292E-01  7.72155654E+00
  46   46   46     Br   35  --   2.34813269E+02  3.53338022E+01 -1.00298936E+01  7.60131178E+00
  47   47   47     Br   35  --   2.28494974E+02  3.50718853E+01 -1.87522797E+00  7.59760386E+00
  48   48   48     Br   35  --   2.23993193E+02  3.45468867E+01  4.76092834E+00  7.65718257E+00
  49   49   49     Br   35  --   2.48727052E+02  3.43198214E+01  3.80126507E+00  7.82666350E+00
  50   50   50     Br   35  --   2.26506776E+02  3.45748188E+01  4.10183705E+00  7.68595601E+00
  51   51   51     Br   35  --   2.51024789E+02  3.68171542E+01  3.08627428E+00  7.80406292E+00
  52   52   52     Br   35  --   2.44366028E+02  3.48123582E+01  1.95751696E+00  7.76963272E+00
  53   53   53     Br   35  --   2.59994408E+02  3.46597717E+01  1.46609875E+00  7.79867697E+00
  54   54   54     Br   35  --   2.69663478E+02  3.90207836E+01  4.42283680E+00  7.73402625E+00
  55   55   55     Br   35  --   2.20075497E+02  3.48720319E+01  2.05232900E+00  7.57891690E+00
  56   56   56     Br   35  --   2.34972363E+02  3.42717908E+01 -1.21133658E+00  7.63578090E+00
  57   57   57     Br   35  --   2.17633763E+02  6.17846492E+01 -8.23756617E+01  7.60536580E+00
  58   58   58     Br   35  --   2.48510005E+02  3.46187080E+01 -2.76540279E+00  7.67828284E+00
  59   59   59     Br   35  --   2.40521065E+02  4.05138865E+01 -8.84202722E+00  7.74931864E+00
  60   60   60     Br   35  --   2.53949504E+02  3.44576264E+01 -1.29463206E+00  7.81268486E+00
------------------------------------------------------------------------------------------------
  Sum                            9.90718155E+03  1.64388837E+03  1.21243016E-11  4.65999999E+02
```

critic2 took 18.2 s, reading the grids included, with 16 threads (AMD EPYC).

Then they were found with those settings in the hybrid HSE06.

```
       N       E                     dE             d eps       ncg     rms          rms(c)
DAV:   1    -0.223765323285E+03   -0.22377E+03   -0.65461E+00   928   0.245E+01    0.418E+00
DAV:   2    -0.223965178302E+03   -0.19986E+00   -0.28780E+00   560   0.921E+00    0.492E+00
DAV:   3    -0.223942518581E+03    0.22660E-01   -0.30656E-01   800   0.370E+00    0.511E+00
DAV:   4    -0.223943256412E+03   -0.73783E-03   -0.12367E-01   688   0.120E+00    0.427E+00
DAV:   5    -0.223941445142E+03    0.18113E-02   -0.21636E-02   608   0.865E-01    0.340E+00
DAV:   6    -0.223941258183E+03    0.18696E-03   -0.74545E-03   592   0.308E-01    0.273E+00
DAV:   7    -0.223941319197E+03   -0.61014E-04   -0.11413E-03   320   0.138E-01    0.212E+00
DAV:   8    -0.223941438580E+03   -0.11938E-03   -0.12338E-03   336   0.118E-01    0.171E+00
DAV:   9    -0.223941608782E+03   -0.17020E-03   -0.85062E-04   336   0.107E-01    0.136E+00
DAV:  10    -0.223941755815E+03   -0.14703E-03   -0.58585E-04   304   0.106E-01    0.106E+00
DAV:  11    -0.223941878979E+03   -0.12316E-03   -0.53491E-04   304   0.853E-02    0.833E-01
DAV:  12    -0.223941975431E+03   -0.96452E-04   -0.43495E-04   304   0.883E-02    0.661E-01
DAV:  13    -0.223942052957E+03   -0.77526E-04   -0.37617E-04   304   0.709E-02    0.530E-01
DAV:  14    -0.223942114273E+03   -0.61316E-04   -0.31466E-04   304   0.671E-02
   1 F= -.22394211E+03 E0= -.22394211E+03  d E =-.244353E-40
```

```
* Integrated atomic properties
# Integrable properties 1 to 4
# Id   cp   ncp   Name  Z   mult     Volume            Pop             Lap          electrons
  1    1    1      Li   3   --   2.82995916E+01  2.09411127E+00  2.54022927E-02  2.09425929E+00
  2    2    2      Li   3   --   3.02601293E+01  2.09115840E+00  6.79506304E-01  2.09114231E+00
  3    3    3      Li   3   --   2.79770040E+01  2.09688921E+00  1.01601426E-01  2.09747334E+00
  4    4    4      Li   3   --   2.90660662E+01  2.09483299E+00  3.55433289E-02  2.09295138E+00
  5    5    5      Li   3   --   2.84269163E+01  2.09558795E+00  1.53291968E+01  2.09449023E+00
  6    6    6      Li   3   --   2.89361046E+01  2.09893893E+00 -2.78778456E-01  2.09869091E+00
  7    7    7      Li   3   --   2.78782631E+01  2.09472741E+00 -1.54989421E-01  2.09515694E+00
  8    8    8      Na   11  --   6.63111096E+01  1.00170030E+01 -4.37176299E-01  6.12749469E+00
  9    9    9      Na   11  --   6.40921877E+01  1.01084864E+01  3.93674283E-01  6.13960379E+00
  10   10   10     Na   11  --   6.34651698E+01  1.03942901E+01 -2.02760457E-01  6.14007816E+00
  11   11   11     Na   11  --   6.71936786E+01  1.00025946E+01 -3.87152890E-01  6.12784283E+00
  12   12   12     Na   11  --   6.32557504E+01  1.01613247E+01 -1.56132757E+00  6.13845592E+00
  13   13   13     Na   11  --   6.73971177E+01  1.04664345E+01 -1.38592740E+00  6.12662639E+00
  14   14   14     Na   11  --   6.91631502E+01  1.00327327E+01  2.02313270E+00  6.12673484E+00
  15   15   15     Na   11  --   6.22118428E+01  1.02703701E+01  1.02855262E+00  6.14288237E+00
  16   16   16     Cu   29  --   1.02072526E+02  3.02527345E+01 -4.18074682E-01  1.04718452E+01
  17   17   17     Cu   29  --   1.04178908E+02  3.41792008E+01  6.54629007E-01  1.05159096E+01
  18   18   18     Cu   29  --   1.02138191E+02  2.75861894E+01  1.11801286E+00  1.07372133E+01
  19   19   19     Cu   29  --   1.06766307E+02  2.75492839E+01 -8.96052005E-01  1.06419508E+01
  20   20   20     Cu   29  --   1.04517375E+02  2.98552219E+01 -5.88915415E+00  1.04927033E+01
  21   21   21     Cu   29  --   1.09065923E+02  2.78411557E+01 -3.19141369E-01  1.09034850E+01
  22   22   22     Cu   29  --   1.02777286E+02  2.78176904E+01  7.52505083E+01  1.04948291E+01
  23   23   23     Cu   29  --   9.71626996E+01  2.73994026E+01 -8.32094952E-01  1.05056777E+01
  24   24   24     Ga   31  --   1.30329761E+02  3.33661716E+01  3.17592451E+00  1.22538853E+01
  25   25   25     Ga   31  --   1.61824331E+02  2.92251690E+01  1.29901918E+00  1.22928443E+01
  26   26   26     Ga   31  --   1.36606375E+02  3.66642998E+01 -9.64271983E+00  1.22711932E+01
  27   27   27     Ga   31  --   1.57568288E+02  3.24196722E+01 -2.87312793E+00  1.22837060E+01
  28   28   28     Ga   31  --   1.30228782E+02  2.91777137E+01  4.87595849E-01  1.22356742E+01
  29   29   29     Ga   31  --   1.26377567E+02  2.93866883E+01 -3.19945779E+00  1.22561090E+01
  30   30   30     Ga   31  --   1.10778780E+02  2.92588050E+01 -2.57611494E+00  1.21702485E+01
  31   31   31     Br   35  --   2.68801368E+02  3.43530711E+01  1.39124963E+00  7.88071555E+00
  32   32   32     Br   35  --   2.48604585E+02  3.46350262E+01 -8.04426343E+00  7.69885679E+00
  33   33   33     Br   35  --   2.55733850E+02  3.46697115E+01  3.32465164E+00  7.77471722E+00
  34   34   34     Br   35  --   2.28201212E+02  3.47575069E+01 -2.13089511E+00  7.63447396E+00
  35   35   35     Br   35  --   2.46931653E+02  3.43462821E+01  8.85426099E+00  7.68163657E+00
  36   36   36     Br   35  --   2.30956892E+02  3.42214025E+01  7.58464498E+00  7.64282937E+00
  37   37   37     Br   35  --   2.44892160E+02  3.73585512E+01  1.71323465E+01  7.69135477E+00
  38   38   38     Br   35  --   2.39289388E+02  3.45328043E+01 -1.83799923E+00  7.69063155E+00
  39   39   39     Br   35  --   2.59942299E+02  3.43302414E+01 -4.27833276E-01  7.71805522E+00
  40   40   40     Br   35  --   2.66923872E+02  3.76098759E+01 -1.30522848E+00  7.87337074E+00
  41   41   41     Br   35  --   2.75867822E+02  4.40798978E+01 -3.82979056E+00  7.74689215E+00
  42   42   42     Br   35  --   2.62320002E+02  3.44009419E+01 -4.81460665E+00  7.88777073E+00
  43   43   43     Br   35  --   2.41081063E+02  3.49672776E+01  3.45139426E+00  7.73877645E+00
  44   44   44     Br   35  --   2.75290366E+02  3.45563940E+01  1.03524695E+00  7.77121388E+00
  45   45   45     Br   35  --   2.46277424E+02  3.72484793E+01 -8.57981515E-01  7.72593251E+00
  46   46   46     Br   35  --   2.35572654E+02  3.53357283E+01 -9.66680812E+00  7.60308843E+00
  47   47   47     Br   35  --   2.28973037E+02  3.50774724E+01 -9.90476532E-01  7.60219561E+00
  48   48   48     Br   35  --   2.24449297E+02  3.45473058E+01  4.40884728E+00  7.65680634E+00
  49   49   49     Br   35  --   2.48784159E+02  3.43197620E+01  3.62643763E+00  7.82748398E+00
  50   50   50     Br   35  --   2.26709337E+02  3.45684123E+01  3.83122854E+00  7.68031772E+00
  51   51   51     Br   35  --   2.51143111E+02  3.68204732E+01  2.87185649E+00  7.80742864E+00
  52   52   52     Br   35  --   2.44585782E+02  3.48184293E+01  2.18554911E+00  7.77693111E+00
  53   53   53     Br   35  --   2.60237068E+02  3.46557793E+01  1.67274765E+00  7.79613330E+00
  54   54   54     Br   35  --   2.70264693E+02  3.90174406E+01  4.54603897E+00  7.73142875E+00
  55   55   55     Br   35  --   2.20941859E+02  3.48783707E+01  1.56728024E+00  7.58510218E+00
  56   56   56     Br   35  --   2.35668039E+02  3.42814581E+01 -7.96735202E-01  7.64471127E+00
  57   57   57     Br   35  --   2.18363140E+02  6.17847024E+01 -9.11489242E+01  7.60446816E+00
  58   58   58     Br   35  --   2.49094460E+02  3.46325989E+01 -2.82664781E+00  7.69152443E+00
  59   59   59     Br   35  --   2.40796730E+02  4.05216905E+01 -7.99056863E+00  7.75735794E+00
  60   60   60     Br   35  --   2.54157041E+02  3.44612397E+01 -1.36327150E+00  7.81663590E+00
------------------------------------------------------------------------------------------------
  Sum                            9.90718155E+03  1.64388721E+03 -3.23052696E-12  4.65999999E+02
```

The error bar is the root of the sum of the squares of the two changes in each element's mean. It covers the settings and the choice between these two functionals, and not the choice of how to divide space.

| Element | First run (e) | Lighter settings (e) | HSE06 (e) | ± |
| --- | --- | --- | --- | --- |
| Na | +0.869 | +0.870 | +0.866 | 0.004 |
| Li | +0.912 | +0.912 | +0.905 | 0.007 |
| Ga | +0.705 | +0.707 | +0.748 | 0.042 |
| Cu | +0.418 | +0.422 | +0.405 | 0.017 |
| Br | -0.721 | -0.722 | -0.725 | 0.003 |

Hirshfeld's rule divides space otherwise. It shares the density at each point among the atoms in proportion to their free, neutral densities, and usually gives smaller charges. Here it was applied to the smooth valence density of the first run.

```
* Integrated atomic properties
# Integrable properties 1 to 4
# Id   cp   ncp   Name  Z   mult     Volume            Pop             Lap          electrons
  1    1    1      Li   3   --   1.09124540E+02  2.91048996E+00  1.75599884E+00  2.88449067E+00
  2    2    2      Li   3   --   1.24894494E+02  2.88180662E+00  1.69037314E+00  2.85744212E+00
  3    3    3      Li   3   --   1.07725832E+02  2.90463378E+00  1.68474538E+00  2.87835673E+00
  4    4    4      Li   3   --   1.16137751E+02  2.90218160E+00  1.72315035E+00  2.87677350E+00
  5    5    5      Li   3   --   1.14587598E+02  2.90722495E+00  1.74555935E+00  2.88150247E+00
  6    6    6      Li   3   --   1.18154592E+02  2.89972132E+00  1.69212446E+00  2.87339347E+00
  7    7    7      Li   3   --   1.04603115E+02  2.91710232E+00  1.76584064E+00  2.89053594E+00
  8    8    8      Na   11  --   1.43210585E+02  1.08284493E+01  1.42927518E+00  6.82741074E+00
  9    9    9      Na   11  --   1.44601699E+02  1.08071538E+01  1.30495862E+00  6.82807743E+00
  10   10   10     Na   11  --   1.39711840E+02  1.08315710E+01  1.35207139E+00  6.83920744E+00
  11   11   11     Na   11  --   1.49822303E+02  1.09682881E+01  1.41184635E+00  6.82308014E+00
  12   12   12     Na   11  --   1.47516771E+02  1.08617357E+01  1.30485519E+00  6.82753042E+00
  13   13   13     Na   11  --   1.51807660E+02  1.08052618E+01  1.45013980E+00  6.81987276E+00
  14   14   14     Na   11  --   1.60740898E+02  1.09273793E+01  1.45275261E+00  6.81738275E+00
  15   15   15     Na   11  --   1.38818386E+02  1.07854211E+01  1.29054924E+00  6.83350619E+00
  16   16   16     Cu   29  --   1.32502883E+02  2.88646403E+01 -2.59993880E-03  1.08548340E+01
  17   17   17     Cu   29  --   1.33380296E+02  2.80231030E+01  3.70774934E-02  1.08671858E+01
  18   18   18     Cu   29  --   1.18866698E+02  2.83642323E+01 -2.80775225E-01  1.09234336E+01
  19   19   19     Cu   29  --   1.27125523E+02  2.81535990E+01 -2.28173530E-01  1.08990094E+01
  20   20   20     Cu   29  --   1.32864148E+02  2.82796863E+01  1.43451398E-02  1.08597615E+01
  21   21   21     Cu   29  --   1.17262035E+02  2.80208351E+01 -4.78399982E-01  1.09627066E+01
  22   22   22     Cu   29  --   1.30070690E+02  2.80856592E+01 -4.55428099E-03  1.08555129E+01
  23   23   23     Cu   29  --   1.22221101E+02  2.80753213E+01 -8.70839068E-03  1.08625770E+01
  24   24   24     Ga   31  --   1.69613918E+02  2.98871709E+01  1.16406403E+00  1.28342142E+01
  25   25   25     Ga   31  --   2.06270757E+02  2.97870515E+01  1.00009447E+00  1.27700567E+01
  26   26   26     Ga   31  --   1.75726223E+02  2.98299894E+01  1.11390658E+00  1.28232489E+01
  27   27   27     Ga   31  --   2.05940938E+02  3.00693151E+01  1.06997660E+00  1.27826528E+01
  28   28   28     Ga   31  --   1.74412144E+02  3.67203673E+01  1.12710964E+00  1.28194344E+01
  29   29   29     Ga   31  --   1.66460946E+02  3.05364868E+01  1.20461283E+00  1.28269661E+01
  30   30   30     Ga   31  --   1.51471714E+02  2.98679982E+01  1.33813125E+00  1.28302771E+01
  31   31   31     Br   35  --   1.94196600E+02  3.44303731E+01 -1.36575752E+00  7.19061527E+00
  32   32   32     Br   35  --   1.87581372E+02  3.85666284E+01 -1.02248523E+00  7.11687182E+00
  33   33   33     Br   35  --   1.91876398E+02  3.39624776E+01 -1.23302472E+00  7.14088163E+00
  34   34   34     Br   35  --   1.83042725E+02  3.40520627E+01 -7.80363222E-01  7.10784720E+00
  35   35   35     Br   35  --   1.87985937E+02  4.60854871E+01 -1.01908450E+00  7.12818716E+00
  36   36   36     Br   35  --   1.83699446E+02  3.40229407E+01 -7.71726307E-01  7.13602037E+00
  37   37   37     Br   35  --   1.91199572E+02  3.40492576E+01 -9.03693314E-01  7.14081936E+00
  38   38   38     Br   35  --   1.86973351E+02  3.49024108E+01 -9.32662323E-01  7.13700571E+00
  39   39   39     Br   35  --   1.99066767E+02  3.75905429E+01 -8.85071197E-01  7.17482818E+00
  40   40   40     Br   35  --   1.92605002E+02  3.39948993E+01 -1.39816135E+00  7.17505006E+00
  41   41   41     Br   35  --   2.03728667E+02  3.40634625E+01 -1.22547200E+00  7.12255938E+00
  42   42   42     Br   35  --   1.89602172E+02  3.39333216E+01 -1.42263539E+00  7.17398595E+00
  43   43   43     Br   35  --   1.85534083E+02  3.69444336E+01 -9.65988516E-01  7.17863964E+00
  44   44   44     Br   35  --   2.03163084E+02  3.94247989E+01 -1.02895336E+00  7.17804705E+00
  45   45   45     Br   35  --   1.89153944E+02  3.87941570E+01 -1.13481776E+00  7.13022549E+00
  46   46   46     Br   35  --   1.91935162E+02  3.64137680E+01 -5.11802225E-01  7.16671663E+00
  47   47   47     Br   35  --   1.87021595E+02  3.43615980E+01 -7.45605890E-01  7.10356469E+00
  48   48   48     Br   35  --   1.77674985E+02  3.50484926E+01 -6.98017627E-01  7.14898956E+00
  49   49   49     Br   35  --   1.84155242E+02  3.44846597E+01 -1.34487118E+00  7.15449651E+00
  50   50   50     Br   35  --   1.77849685E+02  3.46679080E+01 -8.04754017E-01  7.13129914E+00
  51   51   51     Br   35  --   1.89879683E+02  3.44099516E+01 -1.15338988E+00  7.19687509E+00
  52   52   52     Br   35  --   1.83315795E+02  3.42457937E+01 -1.34056473E+00  7.12305820E+00
  53   53   53     Br   35  --   1.93028565E+02  3.39890357E+01 -1.12551697E+00  7.17273182E+00
  54   54   54     Br   35  --   2.03756071E+02  3.55008126E+01 -8.97304096E-01  7.17708399E+00
  55   55   55     Br   35  --   1.83017087E+02  3.39742448E+01 -5.64482524E-01  7.13733830E+00
  56   56   56     Br   35  --   1.83482750E+02  3.69272639E+01 -8.87276694E-01  7.10513376E+00
  57   57   57     Br   35  --   1.75036396E+02  4.14813543E+01 -6.20681098E-01  7.12193902E+00
  58   58   58     Br   35  --   1.95316089E+02  3.40502035E+01 -9.79371860E-01  7.14739978E+00
  59   59   59     Br   35  --   1.84953543E+02  3.39271463E+01 -1.17076566E+00  7.15020305E+00
  60   60   60     Br   35  --   1.91701701E+02  3.42925436E+01 -1.18604607E+00  7.20115179E+00
------------------------------------------------------------------------------------------------
  Sum                            9.90718155E+03  1.62229591E+03 -2.27370300E-09  4.65999999E+02
```

critic2 took 61.3 s, reading the grids included, with 16 threads (AMD EPYC).

| Element | Valence | Mean N | Hirshfeld charge (e) | Bader charge (e) |
| --- | --- | --- | --- | --- |
| Na | 7 | 6.827 | +0.173 | +0.869 |
| Li | 3 | 2.877 | +0.122 | +0.912 |
| Ga | 13 | 12.812 | +0.188 | +0.705 |
| Cu | 11 | 10.886 | +0.114 | +0.418 |
| Br | 7 | 7.149 | -0.149 | -0.721 |

The nominal charges are oxidation states that were assumed with the composition, and not calculated, so they need not be this structure's. Against them the mean Bader charges are Na +0.87 for +1 (87%), Li +0.91 for +1 (91%), Ga +0.71 for +1 (71%), Cu +0.42 for +1 (42%) and Br -0.72 for -1 (72%).

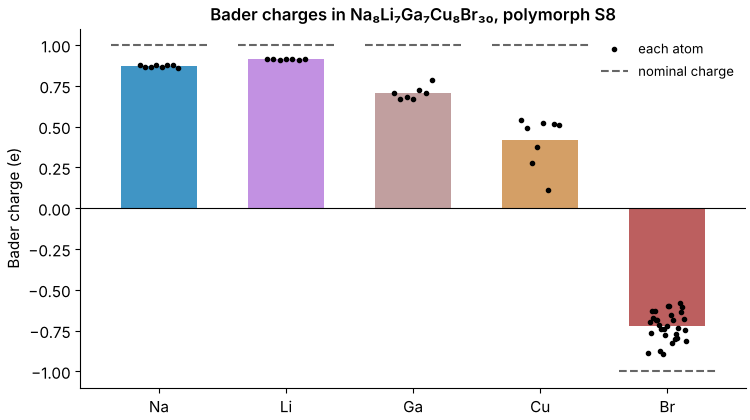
The Bader charge of each atom (dots) and each element's mean (bars), with the assumed nominal charges (dashed).

Neighbours are pairs with no third atom in the sphere that they span, and within 1.2 times either atom's nearest distance, with each distance scaled by the two covalent radii. A contact with under a fifth of the density of the densest one between the same elements is left out, as is one whose line dips twice. Along each pair's straight line the density of all electrons was interpolated, and its least value found. That lies close to the bond critical point of an unbent bond. It is low where closed shells touch, and higher where electrons are shared. Its place divides the distance into two radii.

| Pair | Distance (Å) | In the cell | Least density (e/Å³) | First radius (Å) | Second radius (Å) |
| --- | --- | --- | --- | --- | --- |
| Ga1–Cu4 | 2.312 | 1 | 0.454 | 1.18 | 1.13 |
| Ga5–Cu6 | 2.398 | 1 | 0.394 | 1.25 | 1.15 |
| Ga7–Cu6 | 2.401 | 1 | 0.394 | 1.22 | 1.18 |
| Ga6–Cu3 | 2.406 | 1 | 0.383 | 1.25 | 1.15 |
| Ga7–Cu3 | 2.431 | 1 | 0.366 | 1.24 | 1.19 |
| Ga3–Cu6 | 2.441 | 1 | 0.358 | 1.24 | 1.20 |
| Cu2–Br24 | 2.355 | 1 | 0.467 | 1.06 | 1.30 |
| Cu2–Br16 | 2.364 | 1 | 0.465 | 1.06 | 1.30 |
| Cu8–Br4 | 2.367 | 1 | 0.456 | 1.07 | 1.30 |
| Cu1–Br20 | 2.398 | 1 | 0.428 | 1.08 | 1.32 |
| Cu8–Br27 | 2.403 | 1 | 0.425 | 1.08 | 1.32 |
| Cu1–Br6 | 2.405 | 1 | 0.422 | 1.08 | 1.32 |
| Cu7–Br26 | 2.406 | 1 | 0.421 | 1.08 | 1.32 |
| Cu8–Br25 | 2.414 | 1 | 0.421 | 1.06 | 1.35 |
| Cu5–Br9 | 2.418 | 1 | 0.411 | 1.09 | 1.33 |
| Cu6–Br25 | 2.422 | 1 | 0.410 | 1.07 | 1.36 |
| Cu5–Br5 | 2.430 | 1 | 0.402 | 1.09 | 1.34 |
| Cu4–Br7 | 2.443 | 1 | 0.393 | 1.07 | 1.37 |
| Cu4–Br17 | 2.445 | 1 | 0.390 | 1.08 | 1.37 |
| Cu7–Br14 | 2.451 | 1 | 0.385 | 1.10 | 1.35 |
| Cu3–Br13 | 2.454 | 1 | 0.386 | 1.10 | 1.35 |
| Cu3–Br16 | 2.457 | 1 | 0.382 | 1.08 | 1.38 |
| Cu7–Br18 | 2.460 | 1 | 0.377 | 1.11 | 1.35 |
| Cu5–Br18 | 2.479 | 1 | 0.361 | 1.12 | 1.36 |
| Cu5–Br8 | 2.512 | 1 | 0.338 | 1.13 | 1.38 |
| Cu1–Br2 | 2.513 | 1 | 0.339 | 1.13 | 1.38 |
| Cu1–Br23 | 2.513 | 1 | 0.337 | 1.13 | 1.38 |
| Cu4–Br20 | 2.522 | 1 | 0.338 | 1.11 | 1.41 |
| Cu7–Br27 | 2.539 | 1 | 0.321 | 1.14 | 1.40 |
| Cu2–Br27 | 2.574 | 1 | 0.304 | 1.16 | 1.42 |
| Cu8–Br15 | 2.773 | 1 | 0.205 | 1.25 | 1.53 |
| Cu3–Cu6 | 2.470 | 1 | 0.309 | 1.24 | 1.24 |
| Cu2–Cu8 | 2.637 | 1 | 0.217 | 1.32 | 1.32 |
| Ga1–Br28 | 2.523 | 1 | 0.385 | 1.11 | 1.41 |
| Ga7–Br17 | 2.543 | 1 | 0.375 | 1.09 | 1.45 |
| Ga1–Br2 | 2.635 | 1 | 0.312 | 1.16 | 1.48 |
| Ga7–Br26 | 2.637 | 1 | 0.310 | 1.16 | 1.48 |
| Ga5–Br8 | 2.643 | 1 | 0.303 | 1.16 | 1.48 |
| Ga5–Br11 | 2.644 | 1 | 0.313 | 1.16 | 1.48 |
| Ga6–Br3 | 2.678 | 1 | 0.289 | 1.18 | 1.50 |
| Ga6–Br15 | 2.682 | 1 | 0.291 | 1.18 | 1.50 |
| Ga7–Br29 | 2.685 | 1 | 0.276 | 1.18 | 1.50 |
| Ga3–Br22 | 2.687 | 1 | 0.282 | 1.18 | 1.50 |
| Ga3–Br4 | 2.720 | 1 | 0.269 | 1.20 | 1.52 |
| Ga5–Br7 | 2.796 | 1 | 0.230 | 1.23 | 1.57 |
| Ga4–Br6 | 2.800 | 1 | 0.231 | 1.26 | 1.54 |
| Ga1–Br19 | 2.858 | 1 | 0.199 | 1.29 | 1.57 |
| Ga2–Br30 | 2.921 | 1 | 0.187 | 1.31 | 1.61 |
| Ga2–Br21 | 2.934 | 1 | 0.182 | 1.32 | 1.61 |
| Ga2–Br18 | 3.053 | 1 | 0.146 | 1.40 | 1.65 |
| Ga4–Br9 | 3.058 | 1 | 0.148 | 1.41 | 1.65 |
| Ga4–Br23 | 3.146 | 1 | 0.124 | 1.45 | 1.70 |
| Ga4–Br27 | 3.157 | 1 | 0.125 | 1.48 | 1.67 |
| Ga2–Br25 | 3.260 | 1 | 0.105 | 1.53 | 1.73 |
| Ga2–Br10 | 3.288 | 1 | 0.096 | 1.55 | 1.74 |
| Ga2–Br28 | 3.316 | 1 | 0.091 | 1.59 | 1.72 |
| Ga4–Br5 | 3.321 | 1 | 0.090 | 1.56 | 1.76 |
| Na2–Br21 | 2.799 | 1 | 0.105 | 1.12 | 1.68 |
| Na2–Br13 | 2.803 | 1 | 0.102 | 1.12 | 1.68 |
| Na8–Br21 | 2.815 | 1 | 0.099 | 1.13 | 1.69 |
| Na6–Br13 | 2.842 | 1 | 0.094 | 1.14 | 1.71 |
| Na3–Br9 | 2.848 | 1 | 0.096 | 1.11 | 1.74 |
| Na1–Br21 | 2.853 | 1 | 0.091 | 1.14 | 1.71 |
| Na7–Br18 | 2.866 | 1 | 0.091 | 1.12 | 1.75 |
| Na8–Br19 | 2.867 | 1 | 0.089 | 1.15 | 1.72 |
| Na5–Br2 | 2.868 | 1 | 0.085 | 1.15 | 1.72 |
| Na5–Br10 | 2.868 | 1 | 0.088 | 1.15 | 1.72 |
| Na7–Br15 | 2.883 | 1 | 0.086 | 1.15 | 1.73 |
| Na8–Br12 | 2.885 | 1 | 0.083 | 1.15 | 1.73 |
| Na3–Br29 | 2.886 | 1 | 0.086 | 1.15 | 1.73 |
| Na5–Br28 | 2.887 | 1 | 0.086 | 1.13 | 1.76 |
| Na7–Br6 | 2.888 | 1 | 0.086 | 1.13 | 1.76 |
| Na8–Br28 | 2.889 | 1 | 0.085 | 1.13 | 1.76 |
| Na5–Br14 | 2.896 | 1 | 0.079 | 1.16 | 1.74 |
| Na2–Br24 | 2.897 | 1 | 0.085 | 1.13 | 1.77 |
| Na1–Br30 | 2.913 | 1 | 0.080 | 1.14 | 1.78 |
| Na3–Br12 | 2.915 | 1 | 0.079 | 1.17 | 1.75 |
| Na3–Br30 | 2.921 | 1 | 0.078 | 1.14 | 1.78 |
| Na4–Br16 | 2.923 | 1 | 0.077 | 1.17 | 1.75 |
| Na6–Br5 | 2.926 | 1 | 0.079 | 1.14 | 1.78 |
| Na4–Br30 | 2.932 | 1 | 0.077 | 1.14 | 1.79 |
| Na7–Br14 | 2.936 | 1 | 0.076 | 1.15 | 1.79 |
| Na1–Br29 | 2.955 | 1 | 0.074 | 1.15 | 1.80 |
| Na5–Br1 | 2.958 | 1 | 0.072 | 1.15 | 1.80 |
| Na2–Br3 | 2.966 | 1 | 0.070 | 1.16 | 1.81 |
| Na8–Br1 | 2.968 | 1 | 0.071 | 1.16 | 1.81 |
| Na1–Br20 | 2.970 | 1 | 0.070 | 1.16 | 1.81 |
| Na4–Br19 | 2.972 | 1 | 0.070 | 1.16 | 1.81 |
| Na8–Br9 | 2.974 | 1 | 0.070 | 1.16 | 1.81 |
| Na1–Br17 | 2.981 | 1 | 0.070 | 1.16 | 1.82 |
| Na4–Br27 | 2.981 | 1 | 0.069 | 1.16 | 1.82 |
| Na3–Br26 | 2.984 | 1 | 0.069 | 1.16 | 1.82 |
| Na6–Br14 | 2.988 | 1 | 0.071 | 1.17 | 1.82 |
| Na5–Br11 | 2.996 | 1 | 0.066 | 1.17 | 1.83 |
| Na3–Br8 | 2.997 | 1 | 0.068 | 1.17 | 1.83 |
| Na4–Br7 | 2.997 | 1 | 0.064 | 1.17 | 1.83 |
| Na2–Br1 | 3.014 | 1 | 0.063 | 1.18 | 1.84 |
| Na6–Br1 | 3.039 | 1 | 0.061 | 1.19 | 1.85 |
| Na6–Br4 | 3.047 | 1 | 0.054 | 1.22 | 1.83 |
| Na7–Br25 | 3.077 | 1 | 0.055 | 1.20 | 1.88 |
| Na4–Br9 | 3.099 | 1 | 0.052 | 1.21 | 1.89 |
| Na2–Br10 | 3.109 | 1 | 0.051 | 1.21 | 1.90 |
| Na6–Br17 | 3.129 | 1 | 0.048 | 1.22 | 1.91 |
| Na1–Br3 | 3.332 | 1 | 0.031 | 1.30 | 2.03 |
| Na1–Br18 | 3.356 | 1 | 0.031 | 1.31 | 2.05 |
| Li6–Br13 | 2.543 | 1 | 0.105 | 0.81 | 1.73 |
| Li2–Br12 | 2.582 | 1 | 0.095 | 0.83 | 1.76 |
| Li3–Br30 | 2.593 | 1 | 0.095 | 0.83 | 1.76 |
| Li6–Br23 | 2.593 | 1 | 0.090 | 0.83 | 1.76 |
| Li6–Br10 | 2.624 | 1 | 0.088 | 0.84 | 1.78 |
| Li4–Br23 | 2.625 | 1 | 0.087 | 0.84 | 1.78 |
| Li2–Br15 | 2.641 | 1 | 0.083 | 0.85 | 1.80 |
| Li3–Br3 | 2.645 | 1 | 0.084 | 0.85 | 1.80 |
| Li5–Br20 | 2.652 | 1 | 0.080 | 0.85 | 1.80 |
| Li1–Br19 | 2.655 | 1 | 0.079 | 0.85 | 1.81 |
| Li4–Br7 | 2.656 | 1 | 0.082 | 0.85 | 1.81 |
| Li7–Br24 | 2.662 | 1 | 0.083 | 0.85 | 1.81 |
| Li5–Br12 | 2.663 | 1 | 0.080 | 0.85 | 1.81 |
| Li6–Br14 | 2.689 | 1 | 0.074 | 0.86 | 1.83 |
| Li2–Br29 | 2.692 | 1 | 0.069 | 0.86 | 1.83 |
| Li3–Br19 | 2.697 | 1 | 0.071 | 0.86 | 1.83 |
| Li1–Br22 | 2.703 | 1 | 0.072 | 0.86 | 1.84 |
| Li3–Br10 | 2.709 | 1 | 0.069 | 0.87 | 1.84 |
| Li7–Br12 | 2.710 | 1 | 0.070 | 0.87 | 1.84 |
| Li1–Br1 | 2.717 | 1 | 0.070 | 0.87 | 1.85 |
| Li4–Br10 | 2.726 | 1 | 0.069 | 0.87 | 1.85 |
| Li7–Br1 | 2.732 | 1 | 0.067 | 0.87 | 1.86 |
| Li1–Br23 | 2.737 | 1 | 0.068 | 0.88 | 1.86 |
| Li4–Br11 | 2.738 | 1 | 0.067 | 0.88 | 1.86 |
| Li2–Br3 | 2.750 | 1 | 0.065 | 0.88 | 1.87 |
| Li5–Br8 | 2.763 | 1 | 0.062 | 0.88 | 1.88 |
| Li7–Br4 | 2.773 | 1 | 0.061 | 0.89 | 1.89 |
| Li5–Br21 | 2.780 | 1 | 0.060 | 0.89 | 1.89 |
| Li3–Br22 | 2.833 | 1 | 0.051 | 0.91 | 1.93 |
| Li5–Br24 | 2.845 | 1 | 0.049 | 0.91 | 1.93 |
| Li7–Br15 | 2.859 | 1 | 0.049 | 0.91 | 1.94 |
| Li1–Br2 | 2.863 | 1 | 0.050 | 0.92 | 1.95 |
| Li7–Br22 | 2.892 | 1 | 0.047 | 0.93 | 1.97 |
| Li5–Br11 | 2.969 | 1 | 0.039 | 0.95 | 2.02 |
| Li1–Br5 | 3.000 | 1 | 0.035 | 0.96 | 2.04 |
| Li4–Br20 | 3.071 | 1 | 0.033 | 0.98 | 2.09 |
| Na7–Cu7 | 3.273 | 1 | 0.043 | 1.31 | 1.96 |
| Na3–Cu5 | 3.453 | 1 | 0.041 | 1.35 | 2.11 |
| Na7–Cu8 | 3.535 | 1 | 0.031 | 1.38 | 2.16 |
| Na3–Na8 | 3.934 | 1 | 0.028 | 2.44 | 1.49 |
| Na1–Ga2 | 3.898 | 1 | 0.030 | 1.48 | 2.42 |
| Na8–Ga2 | 4.063 | 1 | 0.029 | 1.50 | 2.56 |
| Na4–Ga2 | 4.082 | 1 | 0.022 | 1.55 | 2.53 |

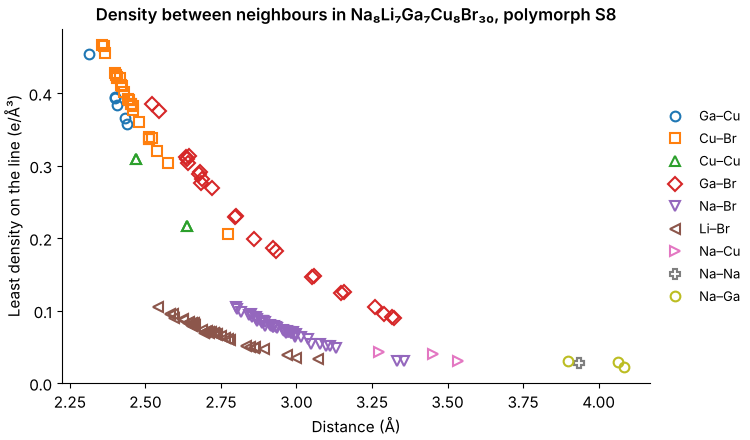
The least electron density on the straight line between each pair of neighbours, against their distance.

This is the density in e/Å³ along the densest contact of each pair of elements, against the share of the way from the first atom to the second.

| Share | Ga–Cu, 2.31 Å | Cu–Br, 2.36 Å | Cu–Cu, 2.47 Å | Ga–Br, 2.52 Å | Na–Br, 2.80 Å | Li–Br, 2.54 Å | Na–Cu, 3.27 Å | Na–Na, 3.93 Å | Na–Ga, 3.90 Å |
| --- | --- | --- | --- | --- | --- | --- | --- | --- | --- |
| 0.15 | 30.6 | 26.7 | 23.1 | 23.1 | 6.58 | 1.7 | 3.77 | 1.72 | 1.8 |
| 0.20 | 10.4 | 10.3 | 8.44 | 7.03 | 2.19 | 0.527 | 1.04 | 0.38 | 0.401 |
| 0.25 | 3.62 | 3.8 | 3.08 | 2.31 | 0.74 | 0.194 | 0.304 | 0.0995 | 0.104 |
| 0.30 | 1.54 | 1.56 | 1.3 | 0.96 | 0.275 | 0.111 | 0.104 | 0.0409 | 0.0418 |
| 0.35 | 0.858 | 0.786 | 0.668 | 0.538 | 0.132 | 0.111 | 0.052 | 0.0307 | 0.0307 |
| 0.40 | 0.607 | 0.524 | 0.425 | 0.407 | 0.105 | 0.144 | 0.0435 | 0.0298 | 0.0303 |
| 0.45 | 0.496 | 0.467 | 0.331 | 0.387 | 0.129 | 0.204 | 0.049 | 0.0304 | 0.0328 |
| 0.50 | 0.456 | 0.516 | 0.309 | 0.431 | 0.188 | 0.295 | 0.0613 | 0.0305 | 0.0368 |
| 0.55 | 0.474 | 0.643 | 0.333 | 0.531 | 0.289 | 0.432 | 0.082 | 0.0297 | 0.0441 |
| 0.60 | 0.589 | 0.841 | 0.428 | 0.703 | 0.449 | 0.637 | 0.119 | 0.0285 | 0.0586 |
| 0.65 | 0.915 | 1.12 | 0.666 | 0.956 | 0.697 | 0.925 | 0.186 | 0.029 | 0.0897 |
| 0.70 | 1.79 | 1.55 | 1.28 | 1.32 | 1.05 | 1.33 | 0.344 | 0.0393 | 0.155 |
| 0.75 | 4.23 | 2.57 | 3.04 | 2.05 | 1.6 | 2.06 | 0.787 | 0.0986 | 0.312 |
| 0.80 | 11.1 | 6.87 | 8.34 | 4.9 | 3.15 | 4.76 | 2.33 | 0.381 | 0.823 |
| 0.85 | 27.8 | 27.2 | 22.9 | 20.1 | 12.2 | 19.4 | 8.68 | 1.73 | 3.42 |

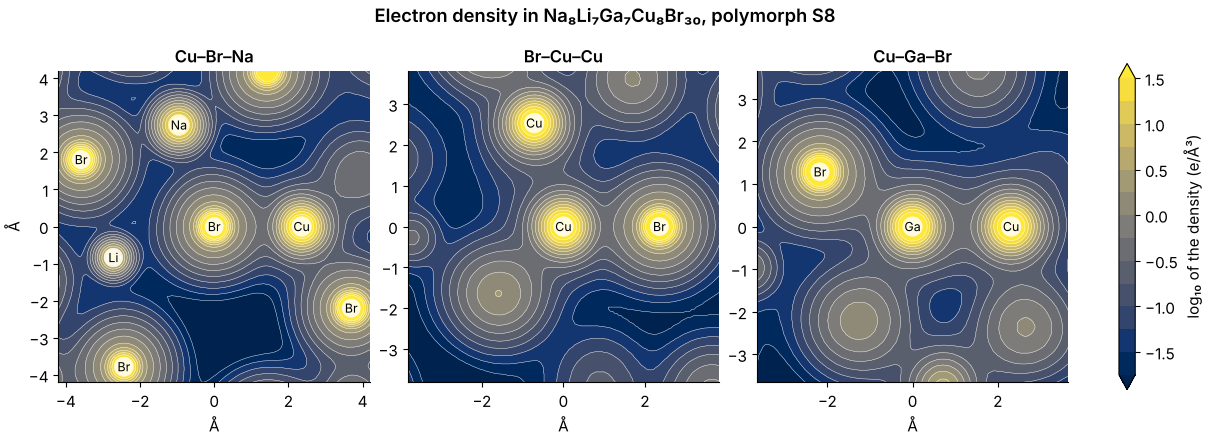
The density of all electrons in planes through Cu–Br–Na, Br–Cu–Cu and Cu–Ga–Br, with contours a quarter of a decade apart. Atoms within 0.35 Å of a plane are labelled.

The electron localisation function, ELF, is near 1 where electrons pair, 0.5 in a uniform gas, and near 0 between closed shells. It was found from the smooth valence orbitals on a grid of 64×80×80 points, so it is only qualitative near a nucleus, and means nothing inside the cores. These are its values along the same lines.

| Share | Ga–Cu | Cu–Br | Cu–Cu | Ga–Br | Na–Br | Li–Br | Na–Cu | Na–Na | Na–Ga |
| --- | --- | --- | --- | --- | --- | --- | --- | --- | --- |
| 0.25 | 0.16 | 0.11 | 0.17 | 0.16 | 0.32 | 0.09 | 0.21 | 0.04 | 0.04 |
| 0.30 | 0.26 | 0.15 | 0.21 | 0.19 | 0.12 | 0.01 | 0.04 | 0.01 | 0.01 |
| 0.35 | 0.31 | 0.14 | 0.20 | 0.17 | 0.03 | 0.08 | 0.01 | 0.01 | 0.01 |
| 0.40 | 0.36 | 0.14 | 0.20 | 0.23 | 0.03 | 0.38 | 0.02 | 0.02 | 0.02 |
| 0.45 | 0.44 | 0.26 | 0.24 | 0.41 | 0.24 | 0.73 | 0.05 | 0.03 | 0.03 |
| 0.50 | 0.41 | 0.51 | 0.27 | 0.60 | 0.61 | 0.84 | 0.09 | 0.03 | 0.03 |
| 0.55 | 0.28 | 0.72 | 0.25 | 0.73 | 0.81 | 0.87 | 0.12 | 0.03 | 0.04 |
| 0.60 | 0.20 | 0.82 | 0.21 | 0.81 | 0.86 | 0.89 | 0.15 | 0.02 | 0.07 |
| 0.65 | 0.20 | 0.85 | 0.21 | 0.84 | 0.89 | 0.90 | 0.16 | 0.01 | 0.15 |
| 0.70 | 0.20 | 0.85 | 0.22 | 0.84 | 0.89 | 0.89 | 0.17 | 0.01 | 0.25 |
| 0.75 | 0.14 | 0.81 | 0.17 | 0.81 | 0.88 | 0.86 | 0.21 | 0.04 | 0.21 |

| Pair | Mean ELF where the density is least |
| --- | --- |
| Ga–Cu | 0.38 |
| Cu–Br | 0.21 |
| Cu–Cu | 0.23 |
| Ga–Br | 0.25 |
| Na–Br | 0.02 |
| Li–Br | 0.02 |
| Na–Cu | 0.02 |
| Na–Na | 0.02 |
| Na–Ga | 0.02 |

Its maxima above 0.6 that lie over 0.45 Å from every nucleus mark bonding pairs, lone pairs, or the closed outer shell of an anion or a cation. One this close to a heavy atom can lie inside its core. In a void with almost no density the function is unreliable. Those over 0.5 Å beyond the nearest atom's covalent radius aren't listed. This is the highest beside each site.

| Nearest site | ELF | Fractional position | Distance (Å) | Next nearest | Its distance (Å) |
| --- | --- | --- | --- | --- | --- |
| Br17 | 0.91 | 0.406 0.488 0.812 | 0.82 | Na1 | 2.23 |
| Br26 | 0.91 | 0.625 0.312 0.612 | 0.84 | Li6 | 2.75 |
| Br27 | 0.91 | 0.406 0.000 0.712 | 0.87 | Na4 | 2.20 |
| Br4 | 0.91 | 0.219 0.588 0.625 | 0.81 | Cu8 | 2.75 |
| Br25 | 0.91 | 0.062 0.912 0.762 | 0.84 | Ga2 | 2.44 |
| Br16 | 0.91 | 0.641 0.862 0.688 | 0.82 | Na4 | 2.69 |
| Br28 | 0.90 | 0.953 0.925 0.912 | 0.81 | Br25 | 2.86 |
| Br20 | 0.90 | 0.359 0.675 0.112 | 0.87 | Li5 | 1.82 |
| Br8 | 0.90 | 0.141 0.512 0.938 | 0.86 | Li5 | 1.99 |
| Br6 | 0.90 | 0.828 0.912 0.462 | 0.90 | Na7 | 2.05 |
| Br9 | 0.90 | 0.844 0.075 0.788 | 0.81 | Cu5 | 2.74 |
| Br18 | 0.90 | 0.266 0.275 0.800 | 0.87 | Na1 | 2.49 |
| Br7 | 0.90 | 0.344 0.875 0.862 | 0.83 | Na4 | 2.37 |
| Br24 | 0.90 | 0.312 0.700 0.312 | 0.81 | Li5 | 2.51 |
| Br13 | 0.90 | 0.406 0.425 0.512 | 0.82 | Na6 | 2.08 |
| Br2 | 0.90 | 0.859 0.862 0.212 | 0.83 | Li2 | 2.61 |
| Br3 | 0.90 | 0.562 0.550 0.225 | 0.83 | Na2 | 2.50 |
| Br5 | 0.90 | 0.844 0.200 0.525 | 0.84 | Ga4 | 2.63 |
| Br11 | 0.90 | 0.156 0.738 0.125 | 0.86 | Li5 | 2.13 |
| Br15 | 0.90 | 0.016 0.662 0.375 | 0.82 | Li7 | 2.04 |
| Br29 | 0.90 | 0.672 0.575 0.988 | 0.85 | Na1 | 2.16 |
| Br23 | 0.90 | 0.641 0.088 0.325 | 0.88 | Li1 | 1.87 |
| Br14 | 0.90 | 0.234 0.025 0.400 | 0.84 | Cu7 | 2.78 |
| Br30 | 0.89 | 0.562 0.262 0.012 | 0.89 | Li3 | 1.71 |
| Br21 | 0.89 | 0.266 0.362 0.112 | 0.89 | Na2 | 1.92 |
| Br22 | 0.89 | 0.797 0.312 0.362 | 0.84 | Li1 | 1.88 |
| Br19 | 0.89 | 0.609 0.062 0.075 | 0.83 | Li4 | 2.55 |
| Br10 | 0.89 | 0.453 0.212 0.162 | 0.85 | Li3 | 1.88 |
| Br12 | 0.89 | 0.906 0.512 0.150 | 0.84 | Li2 | 1.76 |
| Br1 | 0.89 | 0.109 0.300 0.362 | 0.85 | Na6 | 2.19 |
| Ga1 | 0.64 | 0.641 0.800 0.900 | 1.32 | Cu4 | 1.76 |
| Ga5 | 0.61 | 0.969 0.738 0.862 | 1.21 | Cu6 | 1.60 |

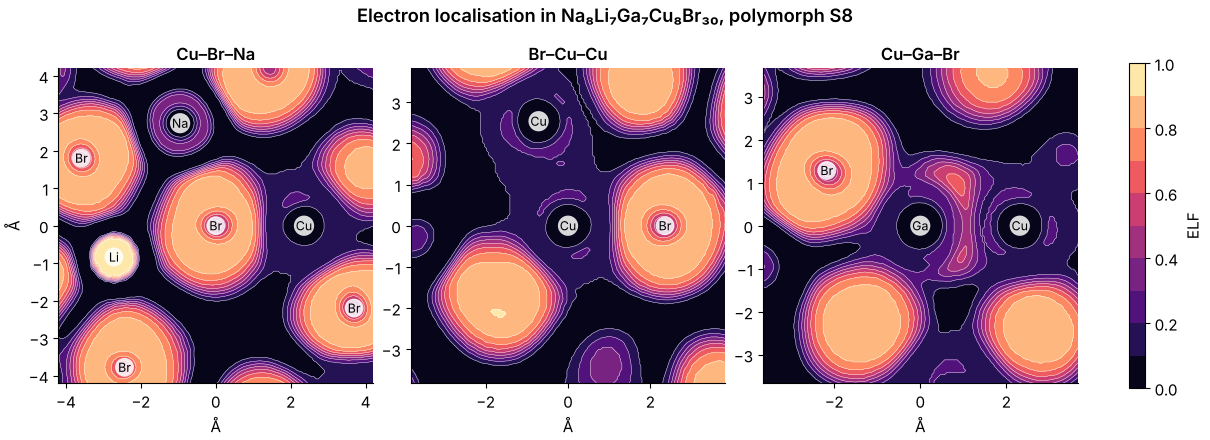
The electron localisation function of the valence electrons in planes through Cu–Br–Na, Br–Cu–Cu and Cu–Ga–Br. Atoms within 0.35 Å of a plane are labelled, and values inside their cores mean nothing. Any specks or ragged edges where the density is low are numerical noise.

VASP averages an electron's electrostatic energy in the smooth density over a small sphere round each nucleus. Between atoms of one element, a lower energy tends to bind the core electrons more tightly. It isn't a core level, which also feels exchange and correlation, and the true shape of the atom's own shells inside its sphere. So calculated core levels can split by more or less. These are VASP's values in eV, with the atoms in order of atomic number.

```
 average (electrostatic) potential at core
       1 -44.5290       2 -44.8035       3 -44.4057       4 -44.5853       5 -44.4791
       6 -44.4440       7 -44.4223       8 -52.1973       9 -51.8862      10 -52.1010
      11 -52.3524      12 -52.1073      13 -52.3290      14 -52.4356      15 -51.9496
      16 -61.2121      17 -61.4754      18 -62.2052      19 -61.8116      20 -61.4661
      21 -62.6946      22 -61.5452      23 -61.7331      24-119.1035      25-118.9438
      26-119.2343      27-119.0679      28-119.2575      29-119.1005      30-119.5843
      31 -68.1845      32 -68.7472      33 -68.5380      34 -68.9517      35 -68.9005
      36 -68.7493      37 -68.7366      38 -68.6903      39 -68.4706      40 -68.3501
      41 -68.6325      42 -68.3368      43 -68.3892      44 -68.4879      45 -68.7534
      46 -68.3980      47 -68.9676      48 -68.7652      49 -68.4532      50 -68.6519
      51 -68.1688      52 -68.5863      53 -68.4799      54 -68.2156      55 -68.6647
      56 -69.0387      57 -69.0171      58 -68.5551      59 -68.6836      60 -68.2457
```

| Site | Energy at the core (eV) | Below the element's mean (eV) | Madelung potential of the Bader charges (V) | Of the nominal charges (V) |
| --- | --- | --- | --- | --- |
| Na1 | -52.197 | +0.03 | -7.65 | -9.91 |
| Na2 | -51.886 | -0.28 | -7.35 | -9.41 |
| Na3 | -52.101 | -0.07 | -6.53 | -8.32 |
| Na4 | -52.352 | +0.18 | -6.61 | -7.83 |
| Na5 | -52.107 | -0.06 | -7.30 | -9.92 |
| Na6 | -52.329 | +0.16 | -7.07 | -8.96 |
| Na7 | -52.436 | +0.27 | -7.10 | -8.81 |
| Na8 | -51.950 | -0.22 | -7.29 | -9.69 |
| Li1 | -44.529 | 0.00 | -8.04 | -10.20 |
| Li2 | -44.803 | +0.28 | -8.34 | -10.86 |
| Li3 | -44.406 | -0.12 | -8.26 | -10.53 |
| Li4 | -44.585 | +0.06 | -7.71 | -9.35 |
| Li5 | -44.479 | -0.05 | -8.59 | -11.28 |
| Li6 | -44.444 | -0.08 | -7.66 | -9.25 |
| Li7 | -44.422 | -0.10 | -7.89 | -9.64 |
| Ga1 | -119.103 | -0.08 | -4.79 | -5.81 |
| Ga2 | -118.944 | -0.24 | -6.08 | -8.97 |
| Ga3 | -119.234 | +0.05 | -3.74 | -2.91 |
| Ga4 | -119.068 | -0.12 | -5.54 | -7.90 |
| Ga5 | -119.257 | +0.07 | -4.98 | -4.78 |
| Ga6 | -119.100 | -0.08 | -5.19 | -5.32 |
| Ga7 | -119.584 | +0.40 | -4.29 | -1.90 |
| Cu1 | -61.212 | -0.56 | -6.61 | -11.08 |
| Cu2 | -61.475 | -0.29 | -5.32 | -8.51 |
| Cu3 | -62.205 | +0.44 | -0.40 | -0.89 |
| Cu4 | -61.812 | +0.04 | -2.83 | -6.56 |
| Cu5 | -61.466 | -0.30 | -6.02 | -10.45 |
| Cu6 | -62.695 | +0.93 | +2.98 | +2.50 |
| Cu7 | -61.545 | -0.22 | -5.64 | -10.11 |
| Cu8 | -61.733 | -0.03 | -4.80 | -7.46 |
| Br1 | -68.184 | -0.41 | +7.85 | +7.62 |
| Br2 | -68.747 | +0.15 | +5.70 | +7.33 |
| Br3 | -68.538 | -0.06 | +6.26 | +7.20 |
| Br4 | -68.952 | +0.36 | +5.77 | +9.98 |
| Br5 | -68.900 | +0.31 | +5.81 | +8.35 |
| Br6 | -68.749 | +0.16 | +4.74 | +7.89 |
| Br7 | -68.737 | +0.14 | +5.99 | +9.50 |
| Br8 | -68.690 | +0.10 | +5.70 | +8.25 |
| Br9 | -68.471 | -0.12 | +5.84 | +7.94 |
| Br10 | -68.350 | -0.24 | +7.92 | +8.03 |
| Br11 | -68.632 | +0.04 | +6.04 | +6.88 |
| Br12 | -68.337 | -0.26 | +8.17 | +7.62 |
| Br13 | -68.389 | -0.20 | +7.02 | +10.46 |
| Br14 | -68.488 | -0.11 | +6.57 | +7.64 |
| Br15 | -68.753 | +0.16 | +6.19 | +8.16 |
| Br16 | -68.398 | -0.20 | +4.82 | +10.35 |
| Br17 | -68.968 | +0.37 | +4.99 | +8.86 |
| Br18 | -68.765 | +0.17 | +4.94 | +7.49 |
| Br19 | -68.453 | -0.14 | +7.79 | +8.55 |
| Br20 | -68.652 | +0.06 | +5.61 | +8.07 |
| Br21 | -68.169 | -0.42 | +6.29 | +6.61 |
| Br22 | -68.586 | -0.01 | +7.22 | +9.10 |
| Br23 | -68.480 | -0.11 | +6.97 | +8.18 |
| Br24 | -68.216 | -0.38 | +5.64 | +7.48 |
| Br25 | -68.665 | +0.07 | +5.00 | +11.30 |
| Br26 | -69.039 | +0.45 | +6.25 | +10.05 |
| Br27 | -69.017 | +0.42 | +5.21 | +9.39 |
| Br28 | -68.555 | -0.04 | +5.74 | +8.55 |
| Br29 | -68.684 | +0.09 | +7.20 | +9.40 |
| Br30 | -68.246 | -0.35 | +6.79 | +7.38 |

The Madelung potentials are Ewald sums over point charges at the other nuclei. A higher one binds electrons more tightly, but it leaves out the atom's own charge and the shapes of its neighbours, so it need not follow small shifts. Their energy, E = ½ Σ qV, is -2.31 eV per atom with the Bader charges and -4.06 with the nominal ones.

## Thermal expansion and heat capacity of polymorph S8

The phonons here are calculated in the learned interatomic potential that was used for the structure search.

A harmonic crystal doesn't expand. A real one does because its frequencies change with strain, so that straining it can lower the phonons' free energy at the cost of some elastic energy. Two routes are taken. The first expands to first order about the static structure, which gives every direction. The second finds the least of the free energy over several volumes, which also gives the bulk modulus against temperature, but it keeps the static shape of the cell at each volume. Neither includes the change of frequency that the phonons' own amplitudes bring.

### Polymorph S8

The structure (P1, 60 atoms) was taken from DFT and relaxed again in the learned potential, since phonons need a structure at rest in the forces that are used. Its volume went from 24.468 to 24.687 Å³ per atom, a change of 0.9%, and the furthest that an atom moved within the cell was 0.721 Å. The conventional cell is then a = 10.707, b = 12.545 and c = 13.219 Å, with α = 111.6°, β = 96.9° and γ = 110.6°.

The force constants come from moving each of the 60 atoms of the primitive cell by ±0.02 Å along three axes, in a supercell of 1800 atoms whose shortest repeat is 36.7 Å. On a mesh of 8×6×6 wave vectors, which avoids Γ, the frequencies reach 10.30 THz and average 3.51 THz. The lowest is 0.05 THz, so none is imaginary.

The mesh's modes are spread as follows, per atom of the crystal. Each mode is divided among the elements by their shares of its kinetic energy.

| Frequency (THz) | All | Li | Na | Cu | Ga | Br |
| --- | --- | --- | --- | --- | --- | --- |
| 0.00 to 0.34 | 0.0032 | 0.0000 | 0.0002 | 0.0005 | 0.0004 | 0.0021 |
| 0.34 to 0.69 | 0.0550 | 0.0006 | 0.0030 | 0.0203 | 0.0051 | 0.0261 |
| 0.69 to 1.03 | 0.1315 | 0.0014 | 0.0067 | 0.0370 | 0.0165 | 0.0698 |
| 1.03 to 1.37 | 0.2193 | 0.0024 | 0.0102 | 0.0504 | 0.0328 | 0.1236 |
| 1.37 to 1.72 | 0.2553 | 0.0030 | 0.0122 | 0.0472 | 0.0419 | 0.1511 |
| 1.72 to 2.06 | 0.2487 | 0.0032 | 0.0126 | 0.0299 | 0.0392 | 0.1638 |
| 2.06 to 2.40 | 0.2403 | 0.0031 | 0.0124 | 0.0216 | 0.0355 | 0.1677 |
| 2.40 to 2.75 | 0.2124 | 0.0025 | 0.0115 | 0.0156 | 0.0291 | 0.1537 |
| 2.75 to 3.09 | 0.1863 | 0.0024 | 0.0180 | 0.0118 | 0.0197 | 0.1344 |
| 3.09 to 3.43 | 0.1465 | 0.0023 | 0.0217 | 0.0097 | 0.0162 | 0.0966 |
| 3.43 to 3.78 | 0.1286 | 0.0025 | 0.0239 | 0.0121 | 0.0157 | 0.0744 |
| 3.78 to 4.12 | 0.1531 | 0.0044 | 0.0324 | 0.0218 | 0.0133 | 0.0812 |
| 4.12 to 4.47 | 0.1200 | 0.0054 | 0.0413 | 0.0125 | 0.0091 | 0.0517 |
| 4.47 to 4.81 | 0.1269 | 0.0103 | 0.0331 | 0.0173 | 0.0122 | 0.0540 |
| 4.81 to 5.15 | 0.1241 | 0.0116 | 0.0402 | 0.0190 | 0.0085 | 0.0447 |
| 5.15 to 5.50 | 0.1234 | 0.0241 | 0.0380 | 0.0150 | 0.0057 | 0.0406 |
| 5.50 to 5.84 | 0.0922 | 0.0205 | 0.0387 | 0.0106 | 0.0039 | 0.0185 |
| 5.84 to 6.18 | 0.0837 | 0.0285 | 0.0195 | 0.0151 | 0.0044 | 0.0163 |
| 6.18 to 6.53 | 0.0528 | 0.0215 | 0.0110 | 0.0062 | 0.0066 | 0.0074 |
| 6.53 to 6.87 | 0.0428 | 0.0273 | 0.0065 | 0.0027 | 0.0032 | 0.0032 |
| 6.87 to 7.21 | 0.0528 | 0.0256 | 0.0022 | 0.0074 | 0.0135 | 0.0041 |
| 7.21 to 7.56 | 0.0510 | 0.0255 | 0.0017 | 0.0046 | 0.0144 | 0.0048 |
| 7.56 to 7.90 | 0.0144 | 0.0126 | 0.0004 | 0.0001 | 0.0004 | 0.0008 |
| 7.90 to 8.24 | 0.0190 | 0.0164 | 0.0010 | 0.0001 | 0.0005 | 0.0010 |
| 8.24 to 8.59 | 0.0332 | 0.0291 | 0.0008 | 0.0008 | 0.0010 | 0.0016 |
| 8.59 to 8.93 | 0.0429 | 0.0258 | 0.0004 | 0.0106 | 0.0006 | 0.0055 |
| 8.93 to 9.27 | 0.0101 | 0.0093 | 0.0002 | 0.0001 | 0.0001 | 0.0004 |
| 9.27 to 9.62 | 0.0135 | 0.0125 | 0.0003 | 0.0001 | 0.0001 | 0.0005 |
| 9.62 to 9.96 | 0.0002 | 0.0002 | 0.0000 | 0.0000 | 0.0000 | 0.0000 |
| 9.96 to 10.30 | 0.0167 | 0.0160 | 0.0001 | 0.0000 | 0.0001 | 0.0005 |

#### Heat capacity and entropy

With x = hν/kT, a mode adds k·x²eˣ/(eˣ − 1)² to the heat capacity, k[x/(eˣ − 1) − ln(1 − e⁻ˣ)] to the entropy, and hν/2 + kT ln(1 − e⁻ˣ) to the free energy. These are averaged over the mesh, and given per atom. The mean square frequency is 16.72 THz², which corresponds to a Debye temperature of (h/k)·√(5⟨ν²⟩/3) = 253 K.

| T (K) | Free energy (meV) | Energy (meV) | Entropy (k) | Cv (k) | Cv (J/(g K)) |
| --- | --- | --- | --- | --- | --- |
| 0 | 21.77 | 21.77 | 0.0000 | 0.0000 | 0.0000 |
| 30 | 21.37 | 22.61 | 0.4788 | 0.8626 | 0.1187 |
| 40 | 20.83 | 23.50 | 0.7754 | 1.2068 | 0.1660 |
| 50 | 20.03 | 24.67 | 1.0767 | 1.4951 | 0.2057 |
| 75 | 16.93 | 28.49 | 1.7891 | 2.0109 | 0.2767 |
| 100 | 12.39 | 33.19 | 2.4141 | 2.3233 | 0.3196 |
| 125 | 6.59 | 38.42 | 2.9549 | 2.5167 | 0.3462 |
| 150 | −0.29 | 43.98 | 3.4256 | 2.6412 | 0.3634 |
| 200 | −16.80 | 55.71 | 4.2073 | 2.7830 | 0.3829 |
| 250 | −36.33 | 67.87 | 4.8369 | 2.8560 | 0.3929 |
| 300 | −58.34 | 80.27 | 5.3617 | 2.8979 | 0.3987 |
| 350 | −82.43 | 92.82 | 5.8105 | 2.9240 | 0.4023 |
| 400 | −108.32 | 105.46 | 6.2021 | 2.9413 | 0.4047 |
| 450 | −135.81 | 118.16 | 6.5493 | 2.9534 | 0.4063 |
| 500 | −164.71 | 130.90 | 6.8610 | 2.9620 | 0.4075 |
| 600 | −226.24 | 156.48 | 7.4021 | 2.9735 | 0.4091 |
| 700 | −292.05 | 182.14 | 7.8610 | 2.9804 | 0.4100 |
| 800 | −361.54 | 207.84 | 8.2593 | 2.9849 | 0.4107 |
| 900 | −434.26 | 233.58 | 8.6111 | 2.9881 | 0.4111 |
| 1000 | −509.85 | 259.34 | 8.9260 | 2.9903 | 0.4114 |

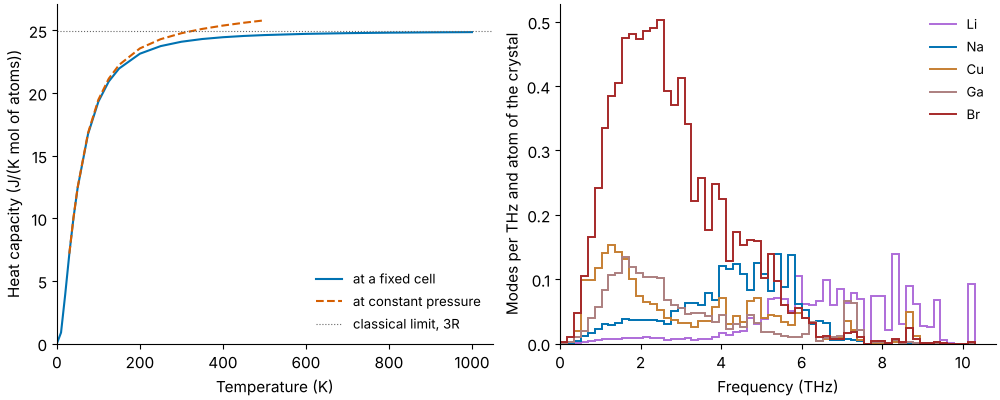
The lattice's heat capacity in S8 (left), and the density of the phonons from which it comes, divided among the elements by their shares of each mode's kinetic energy (right). The curve at constant pressure ends before the strain from warming passes 1.7% in the mean or 3% in one direction.

#### Stiffness

The cell was strained by ±0.6% in each of the six Voigt directions, with shears as engineering strains, and its atoms were relaxed each time. x, y and z are the Cartesian axes in which the conventional cell's unit vectors are a = (1.000, 0.000, 0.000), b = (−0.351, 0.936, 0.000), c = (−0.120, −0.438, 0.891). Stresses are in GPa, and positive in tension.

| Strain | xx | yy | zz | yz | xz | xy | Energy (meV/atom) | Largest shift (Å) |
| --- | --- | --- | --- | --- | --- | --- | --- | --- |
| +xx | 0.181 | 0.082 | 0.082 | 0.004 | 0.000 | 0.002 | 0.085 | 0.032 |
| −xx | −0.191 | −0.087 | −0.090 | −0.005 | 0.003 | −0.003 | 0.089 | 0.027 |
| +yy | 0.083 | 0.164 | 0.086 | 0.010 | 0.006 | 0.011 | 0.076 | 0.040 |
| −yy | −0.086 | −0.169 | −0.091 | −0.011 | −0.005 | −0.011 | 0.080 | 0.041 |
| +zz | 0.082 | 0.086 | 0.200 | −0.005 | 0.008 | 0.001 | 0.092 | 0.043 |
| −zz | −0.089 | −0.091 | −0.214 | 0.006 | −0.006 | 0.001 | 0.100 | 0.046 |
| +yz | 0.004 | 0.010 | −0.006 | 0.055 | −0.003 | −0.001 | 0.027 | 0.034 |
| −yz | −0.005 | −0.011 | 0.005 | −0.055 | 0.004 | 0.002 | 0.025 | 0.036 |
| +xz | −0.003 | 0.005 | 0.005 | −0.004 | 0.061 | −0.001 | 0.028 | 0.018 |
| −xz | −0.001 | −0.007 | −0.009 | 0.004 | −0.058 | 0.001 | 0.028 | 0.032 |
| +xy | 0.000 | 0.009 | −0.002 | −0.002 | 0.000 | 0.060 | 0.030 | 0.025 |
| −xy | −0.005 | −0.012 | −0.002 | 0.001 | 0.003 | −0.060 | 0.029 | 0.037 |

Each column of the stiffness is the difference between two such stresses over 0.012. So C₁₁ = (0.181 − (−0.191))/0.012 = 31.0 GPa. Making the matrix symmetric and giving it the relaxed structure's symmetry changes no entry by more than 0.1 GPa.

| C (GPa) | xx | yy | zz | yz | xz | xy |
| --- | --- | --- | --- | --- | --- | --- |
| xx | 31.0 | 14.1 | 14.3 | 0.8 | −0.2 | 0.4 |
| yy | 14.1 | 27.8 | 14.8 | 1.8 | 0.9 | 1.9 |
| zz | 14.3 | 14.8 | 34.5 | −1.0 | 1.1 | 0.0 |
| yz | 0.8 | 1.8 | −1.0 | 9.2 | −0.6 | −0.3 |
| xz | −0.2 | 0.9 | 1.1 | −0.6 | 9.9 | −0.2 |
| xy | 0.4 | 1.9 | 0.0 | −0.3 | −0.2 | 10.0 |

Its least eigenvalue is 8.1 GPa, so it resists every strain. Its inverse is the compliance S, and one over the sum of S's upper left nine entries is the static bulk modulus under even pressure, 19.6 GPa.

#### Grüneisen parameters

The force constants were calculated again in each of the twelve strained cells. A mode with eigenvector e and angular frequency ω then has γᵢ = −⟨e|∂D/∂εᵢ|e⟩/(2ω²) = −∂ln ω/∂εᵢ, where D is the dynamical matrix, and its volume parameter is the mean of γ along x, y and z. The optical modes at Γ are these. Modes within 0.005 THz share their mean. No separate long-range electric term is added to the phonons, so the splitting of longitudinal from transverse optical modes is missing at Γ and rough near it.

| Mode | THz | Mostly | γ xx | γ yy | γ zz | γ volume |
| --- | --- | --- | --- | --- | --- | --- |
| 4 | 0.59 | Cu 57% | 4.61 | −2.14 | 12.63 | 5.04 |
| 5 | 0.66 | Cu 71% | 1.68 | 0.47 | 1.82 | 1.32 |
| 6 | 0.79 | Cu 41% | −2.35 | −1.97 | −1.68 | −2.00 |
| 7 | 0.83 | Br 56% | 0.51 | −1.11 | 0.24 | −0.12 |
| 8 | 0.91 | Br 58% | −1.17 | −2.91 | −0.90 | −1.66 |
| 9 | 0.96 | Cu 58% | −2.15 | −1.65 | −0.16 | −1.32 |
| 10 | 1.00 | Br 66% | −0.06 | −0.36 | 1.46 | 0.35 |
| 11 | 1.05 | Br 54% | 0.76 | 0.81 | 2.04 | 1.21 |
| 12 | 1.08 | Br 54% | 0.44 | 1.55 | 1.70 | 1.23 |
| 13 | 1.09 | Br 61% | 0.16 | 0.76 | −1.34 | −0.14 |
| 14 | 1.10 | Br 55% | 0.73 | 1.06 | 1.42 | 1.07 |
| 15 | 1.13 | Br 54% | 0.83 | −1.10 | 1.25 | 0.32 |
| 16 | 1.14 | Br 62% | −0.11 | 0.65 | 0.71 | 0.42 |
| 17 | 1.18 | Br 54% | 0.16 | 0.16 | 0.84 | 0.39 |
| 18 | 1.22 | Br 62% | 1.15 | 0.52 | 1.53 | 1.07 |
| 19 | 1.23 | Br 50% | 0.94 | 0.86 | 1.28 | 1.03 |
| 20 | 1.26 | Br 55% | 0.54 | 0.37 | 1.27 | 0.73 |
| 21 | 1.28 | Br 57% | 0.46 | 0.22 | 1.95 | 0.87 |
| 22 | 1.31 | Br 51% | 1.09 | −0.20 | 0.65 | 0.51 |
| 23 | 1.33 | Br 61% | 0.27 | 0.77 | 1.72 | 0.92 |
| 24 | 1.36 | Br 61% | 0.99 | 1.04 | 0.41 | 0.82 |
| 25 | 1.38 | Br 62% | 0.72 | 1.02 | 0.99 | 0.91 |
| 26 | 1.38 | Br 61% | 0.72 | 1.02 | 0.99 | 0.91 |
| 27 | 1.39 | Br 56% | 1.47 | 0.71 | 1.17 | 1.12 |
| 28 | 1.42 | Br 52% | 0.58 | 1.28 | 1.88 | 1.24 |
| 29 | 1.48 | Br 55% | 0.24 | 0.70 | 0.63 | 0.53 |
| 30 | 1.52 | Br 60% | 1.00 | 0.83 | 1.30 | 1.04 |
| 31 | 1.54 | Br 55% | 1.34 | 1.14 | 1.06 | 1.18 |
| 32 | 1.56 | Br 61% | 0.93 | 1.65 | 1.60 | 1.39 |
| 33 | 1.58 | Br 60% | 1.08 | 0.86 | 0.64 | 0.86 |
| 34 | 1.58 | Br 63% | 1.08 | 0.86 | 0.64 | 0.86 |
| 35 | 1.60 | Br 61% | 0.06 | 0.68 | 0.57 | 0.44 |
| 36 | 1.62 | Br 52% | 1.73 | 1.14 | 0.56 | 1.14 |
| 37 | 1.64 | Br 69% | 0.86 | 0.74 | 1.33 | 0.98 |
| 38 | 1.66 | Br 68% | 0.58 | 0.51 | 1.28 | 0.79 |
| 39 | 1.67 | Br 50% | 0.58 | 0.51 | 1.28 | 0.79 |
| 40 | 1.69 | Br 64% | 0.75 | −0.10 | 0.08 | 0.24 |
| 41 | 1.70 | Br 59% | 1.06 | 0.57 | 0.73 | 0.79 |
| 42 | 1.75 | Br 70% | 1.09 | 0.79 | 1.18 | 1.02 |
| 43 | 1.77 | Br 61% | 1.19 | 0.69 | 0.81 | 0.90 |
| 44 | 1.80 | Br 61% | 0.60 | 0.60 | 1.18 | 0.79 |
| 45 | 1.82 | Br 61% | 1.27 | 0.57 | 0.80 | 0.88 |
| 46 | 1.85 | Br 67% | 0.61 | 0.82 | 1.39 | 0.94 |
| 47 | 1.86 | Br 67% | 1.26 | 0.90 | 0.96 | 1.04 |
| 48 | 1.88 | Br 74% | 1.39 | 0.64 | 1.13 | 1.05 |
| 49 | 1.90 | Br 67% | 1.03 | 1.42 | 1.13 | 1.19 |
| 50 | 1.92 | Br 72% | 1.14 | 1.43 | 1.03 | 1.20 |
| 51 | 1.94 | Br 72% | 0.88 | 0.87 | 1.18 | 0.98 |
| 52 | 1.98 | Br 67% | 0.77 | 0.73 | 2.21 | 1.24 |
| 53 | 2.00 | Br 64% | 1.23 | 0.73 | 1.58 | 1.18 |
| 54 | 2.02 | Br 64% | 1.05 | 1.08 | 1.94 | 1.36 |
| 55 | 2.06 | Br 64% | 1.01 | 0.98 | 1.16 | 1.05 |
| 56 | 2.09 | Br 66% | 0.81 | 1.19 | 1.31 | 1.11 |
| 57 | 2.11 | Br 74% | 1.29 | 1.24 | 1.47 | 1.33 |
| 58 | 2.12 | Br 57% | 1.29 | 0.89 | 1.33 | 1.17 |
| 59 | 2.13 | Br 75% | 1.17 | 0.64 | 1.64 | 1.15 |
| 60 | 2.16 | Br 73% | 0.92 | 0.66 | 0.98 | 0.85 |
| 61 | 2.18 | Br 63% | 0.76 | 0.74 | 1.20 | 0.90 |
| 62 | 2.22 | Br 73% | 0.93 | 1.12 | 0.61 | 0.89 |
| 63 | 2.24 | Br 69% | 0.88 | 0.83 | 0.92 | 0.88 |
| 64 | 2.27 | Br 71% | 1.53 | 1.25 | 1.45 | 1.41 |
| 65 | 2.29 | Br 70% | 0.94 | 1.14 | 1.79 | 1.29 |
| 66 | 2.30 | Br 69% | 1.29 | 0.91 | 1.42 | 1.21 |
| 67 | 2.32 | Br 67% | 1.30 | 1.11 | 1.31 | 1.24 |
| 68 | 2.34 | Br 75% | 0.97 | 1.13 | 1.74 | 1.28 |
| 69 | 2.39 | Br 72% | 1.10 | 1.12 | 1.69 | 1.30 |
| 70 | 2.42 | Br 74% | 0.98 | 0.61 | 0.99 | 0.86 |
| 71 | 2.44 | Br 64% | 0.56 | 0.67 | 1.60 | 0.94 |
| 72 | 2.49 | Br 81% | 1.20 | 0.89 | 1.34 | 1.14 |
| 73 | 2.50 | Br 73% | 0.97 | 0.90 | 1.20 | 1.02 |
| 74 | 2.51 | Br 73% | 1.28 | 0.92 | 1.09 | 1.10 |
| 75 | 2.53 | Br 60% | 1.10 | 0.94 | 1.58 | 1.21 |
| 76 | 2.56 | Br 78% | 1.58 | 0.84 | 1.23 | 1.22 |
| 77 | 2.59 | Br 72% | 1.09 | 1.54 | 0.87 | 1.17 |
| 78 | 2.61 | Br 76% | 1.63 | 1.56 | 1.50 | 1.56 |
| 79 | 2.64 | Br 74% | 1.32 | 1.08 | 0.75 | 1.05 |
| 80 | 2.68 | Br 73% | 1.29 | 1.61 | 1.34 | 1.41 |
| 81 | 2.70 | Br 74% | 1.10 | 1.46 | 1.37 | 1.31 |
| 82 | 2.71 | Br 75% | 1.45 | 1.10 | 1.31 | 1.29 |
| 83 | 2.72 | Br 64% | 1.36 | 1.51 | 1.03 | 1.30 |
| 84 | 2.78 | Br 63% | 1.54 | 1.22 | 1.61 | 1.46 |
| 85 | 2.83 | Br 71% | 1.34 | 1.43 | 1.01 | 1.26 |
| 86 | 2.87 | Br 79% | 1.13 | 1.32 | 1.75 | 1.40 |
| 87 | 2.89 | Br 71% | 1.23 | 1.18 | 1.43 | 1.28 |
| 88 | 2.93 | Br 80% | 1.08 | 0.50 | 1.47 | 1.02 |
| 89 | 2.94 | Br 68% | 1.39 | 1.49 | 1.64 | 1.51 |
| 90 | 2.98 | Br 76% | 1.37 | 0.97 | 1.23 | 1.19 |
| 91 | 2.99 | Br 74% | 1.25 | 1.10 | 1.61 | 1.32 |
| 92 | 3.04 | Br 76% | 1.09 | 0.88 | 1.59 | 1.19 |
| 93 | 3.06 | Br 73% | 1.02 | 1.32 | 2.00 | 1.45 |
| 94 | 3.11 | Br 67% | 1.30 | 1.26 | 1.59 | 1.39 |
| 95 | 3.13 | Br 79% | 0.62 | 0.70 | 1.19 | 0.84 |
| 96 | 3.13 | Br 60% | 1.44 | 1.53 | 2.14 | 1.71 |
| 97 | 3.16 | Br 65% | 1.14 | 1.42 | 1.92 | 1.49 |
| 98 | 3.20 | Br 70% | 1.23 | 0.88 | 1.25 | 1.12 |
| 99 | 3.21 | Br 77% | 1.24 | 1.00 | 1.30 | 1.18 |
| 100 | 3.30 | Br 50% | 1.57 | 1.52 | 1.04 | 1.38 |
| 101 | 3.33 | Br 67% | 0.96 | 0.60 | 1.16 | 0.91 |
| 102 | 3.39 | Br 66% | 1.15 | 1.10 | 1.74 | 1.33 |
| 103 | 3.44 | Br 61% | 1.20 | 1.18 | 1.01 | 1.13 |
| 104 | 3.51 | Br 61% | 1.40 | 1.88 | 1.14 | 1.47 |
| 105 | 3.53 | Br 67% | 1.11 | 1.51 | 0.81 | 1.14 |
| 106 | 3.57 | Br 50% | 1.59 | 1.71 | 0.51 | 1.27 |
| 107 | 3.63 | Br 60% | 1.28 | 1.45 | 1.26 | 1.33 |
| 108 | 3.67 | Br 50% | 1.04 | 1.12 | 1.03 | 1.06 |
| 109 | 3.68 | Br 48% | 1.28 | 1.63 | 0.93 | 1.28 |
| 110 | 3.76 | Br 50% | 0.73 | 1.95 | 0.96 | 1.21 |
| 111 | 3.79 | Br 77% | 1.45 | 1.91 | 1.11 | 1.49 |
| 112 | 3.84 | Br 57% | 1.26 | 1.63 | 1.63 | 1.51 |
| 113 | 3.87 | Br 63% | 0.87 | 0.82 | 1.27 | 0.98 |
| 114 | 3.92 | Br 53% | 0.99 | 1.35 | 1.09 | 1.14 |
| 115 | 3.95 | Br 42% | 1.37 | 1.10 | 1.46 | 1.31 |
| 116 | 3.98 | Br 51% | 0.51 | 0.61 | 1.57 | 0.90 |
| 117 | 4.02 | Br 46% | 1.28 | 1.21 | 1.13 | 1.21 |
| 118 | 4.06 | Br 56% | 1.41 | 1.35 | 1.50 | 1.42 |
| 119 | 4.07 | Na 44% | 1.64 | 0.96 | 2.32 | 1.64 |
| 120 | 4.22 | Na 51% | 1.72 | 0.88 | 1.54 | 1.38 |
| 121 | 4.24 | Na 42% | 1.63 | 1.04 | 1.28 | 1.32 |
| 122 | 4.28 | Br 46% | 2.27 | 1.26 | 1.27 | 1.60 |
| 123 | 4.29 | Br 61% | 1.55 | 1.06 | 1.22 | 1.28 |
| 124 | 4.32 | Br 54% | 1.44 | 1.41 | 1.26 | 1.37 |
| 125 | 4.37 | Na 48% | 1.41 | 0.40 | 0.85 | 0.89 |
| 126 | 4.47 | Br 48% | 1.97 | 0.89 | 0.73 | 1.19 |
| 127 | 4.49 | Br 54% | 0.94 | 1.04 | 1.20 | 1.06 |
| 128 | 4.55 | Na 59% | 0.90 | 0.63 | 2.47 | 1.33 |
| 129 | 4.58 | Br 63% | 1.14 | 0.86 | 1.06 | 1.02 |
| 130 | 4.62 | Br 41% | 0.43 | −0.08 | 0.99 | 0.45 |
| 131 | 4.65 | Br 34% | 0.68 | 0.49 | 1.03 | 0.73 |
| 132 | 4.68 | Na 33% | 0.05 | −0.74 | 1.27 | 0.19 |
| 133 | 4.75 | Br 48% | 0.66 | 1.04 | 1.16 | 0.95 |
| 134 | 4.78 | Br 38% | 0.68 | 0.13 | 0.47 | 0.43 |
| 135 | 4.83 | Br 50% | 1.51 | 1.27 | 1.34 | 1.38 |
| 136 | 4.86 | Br 39% | 1.14 | 1.25 | 1.46 | 1.29 |
| 137 | 4.90 | Na 35% | 1.23 | 0.92 | 1.38 | 1.18 |
| 138 | 4.91 | Br 40% | 1.38 | 1.37 | 1.62 | 1.45 |
| 139 | 5.01 | Na 47% | 1.56 | 1.19 | 2.23 | 1.66 |
| 140 | 5.04 | Li 32% | 0.22 | −0.07 | 1.19 | 0.45 |
| 141 | 5.11 | Na 39% | 0.56 | 0.59 | 2.09 | 1.08 |
| 142 | 5.14 | Br 35% | 0.94 | 0.78 | 2.09 | 1.27 |
| 143 | 5.21 | Li 28% | 1.04 | 0.70 | 1.32 | 1.02 |
| 144 | 5.25 | Br 69% | 0.11 | 0.31 | 0.72 | 0.38 |
| 145 | 5.31 | Na 35% | 1.06 | 0.50 | 0.68 | 0.75 |
| 146 | 5.32 | Na 30% | 1.06 | 0.50 | 0.68 | 0.75 |
| 147 | 5.39 | Na 54% | 1.85 | 0.94 | 0.80 | 1.20 |
| 148 | 5.44 | Br 29% | 1.26 | 1.10 | 1.05 | 1.14 |
| 149 | 5.46 | Na 46% | 0.87 | 0.48 | 1.10 | 0.82 |
| 150 | 5.48 | Na 57% | 2.67 | 1.09 | 1.04 | 1.60 |
| 151 | 5.59 | Br 29% | 0.15 | 0.18 | 0.77 | 0.37 |
| 152 | 5.64 | Li 52% | −0.29 | −1.36 | 0.88 | −0.25 |
| 153 | 5.74 | Na 47% | 1.13 | 1.05 | 1.18 | 1.12 |
| 154 | 5.81 | Na 67% | 0.53 | 1.12 | 0.07 | 0.58 |
| 155 | 5.84 | Cu 41% | 1.15 | 1.49 | 0.80 | 1.15 |
| 156 | 5.90 | Na 58% | 1.60 | 1.19 | 1.06 | 1.28 |
| 157 | 5.98 | Li 59% | 0.48 | 0.06 | 0.81 | 0.45 |
| 158 | 6.01 | Li 47% | 0.55 | 0.33 | 1.43 | 0.77 |
| 159 | 6.13 | Li 35% | 0.48 | 0.75 | 1.60 | 0.94 |
| 160 | 6.19 | Cu 40% | 0.61 | 0.68 | 1.34 | 0.88 |
| 161 | 6.25 | Ga 30% | 0.44 | 0.71 | 1.64 | 0.93 |
| 162 | 6.42 | Li 69% | −1.08 | 0.28 | 0.66 | −0.04 |
| 163 | 6.52 | Li 44% | 0.63 | 0.62 | 1.38 | 0.88 |
| 164 | 6.57 | Li 74% | −0.56 | −0.11 | 1.22 | 0.19 |
| 165 | 6.78 | Li 61% | 0.28 | −0.15 | 1.47 | 0.53 |
| 166 | 6.94 | Li 69% | 0.80 | −0.30 | 1.80 | 0.77 |
| 167 | 7.08 | Li 57% | 1.76 | 0.88 | 0.81 | 1.15 |
| 168 | 7.18 | Ga 42% | 1.19 | 0.80 | 0.56 | 0.85 |
| 169 | 7.29 | Ga 43% | 0.86 | 0.55 | 0.51 | 0.64 |
| 170 | 7.33 | Li 61% | 0.43 | 0.58 | 1.00 | 0.67 |
| 171 | 7.41 | Li 56% | 0.64 | 0.14 | 1.24 | 0.67 |
| 172 | 7.76 | Li 89% | −0.44 | −0.42 | 0.40 | −0.15 |
| 173 | 7.99 | Li 88% | 0.34 | 0.01 | 0.24 | 0.20 |
| 174 | 8.24 | Li 91% | 0.12 | 0.77 | 0.27 | 0.38 |
| 175 | 8.36 | Li 85% | 0.16 | 0.50 | 1.20 | 0.62 |
| 176 | 8.66 | Li 88% | 0.10 | −0.63 | 4.40 | 1.29 |
| 177 | 8.75 | Cu 59% | −0.56 | −0.66 | −0.23 | −0.48 |
| 178 | 8.83 | Li 93% | 1.20 | 0.03 | 3.88 | 1.70 |
| 179 | 9.25 | Li 93% | 0.05 | −0.04 | 0.44 | 0.15 |
| 180 | 10.18 | Li 96% | 1.90 | 1.67 | 1.41 | 1.66 |

Over the whole mesh, with the branches numbered by frequency at each wave vector:

| Branch | Range (THz) | Mean γ | Its standard deviation | Heat capacity at 300 K (k) | Mostly |
| --- | --- | --- | --- | --- | --- |
| 1 | 0.05 to 0.56 | 3.60 | 2.78 | 0.993 | Br 52% |
| 2 | 0.14 to 0.65 | 2.75 | 2.13 | 0.999 | Br 52% |
| 3 | 0.24 to 0.72 | 2.01 | 2.31 | 0.999 | Br 46% |
| 4 | 0.58 to 0.75 | 0.74 | 1.97 | 0.999 | Br 45% |
| 5 | 0.68 to 0.81 | −0.06 | 0.91 | 0.999 | Br 50% |
| 6 | 0.72 to 0.85 | 0.06 | 0.90 | 0.999 | Br 52% |
| 7 | 0.80 to 0.89 | 0.02 | 0.74 | 0.998 | Br 53% |
| 8 | 0.84 to 0.92 | 0.05 | 0.65 | 0.998 | Br 55% |
| 9 | 0.88 to 0.97 | 0.08 | 0.72 | 0.998 | Br 52% |
| 10 | 0.93 to 1.00 | 0.32 | 0.55 | 0.998 | Br 56% |
| 11 | 0.97 to 1.04 | 0.09 | 0.64 | 0.998 | Br 55% |
| 12 | 1.00 to 1.07 | 0.23 | 0.54 | 0.998 | Br 56% |
| 13 | 1.02 to 1.09 | 0.41 | 0.43 | 0.998 | Br 56% |
| 14 | 1.06 to 1.12 | 0.51 | 0.44 | 0.997 | Br 56% |
| 15 | 1.08 to 1.17 | 0.60 | 0.36 | 0.997 | Br 57% |
| 16 | 1.12 to 1.20 | 0.64 | 0.31 | 0.997 | Br 56% |
| 17 | 1.15 to 1.21 | 0.67 | 0.29 | 0.997 | Br 56% |
| 18 | 1.17 to 1.24 | 0.72 | 0.31 | 0.997 | Br 55% |
| 19 | 1.20 to 1.26 | 0.71 | 0.29 | 0.997 | Br 56% |
| 20 | 1.23 to 1.28 | 0.70 | 0.25 | 0.997 | Br 56% |
| 21 | 1.24 to 1.30 | 0.75 | 0.26 | 0.997 | Br 56% |
| 22 | 1.27 to 1.33 | 0.69 | 0.28 | 0.996 | Br 57% |
| 23 | 1.29 to 1.35 | 0.77 | 0.28 | 0.996 | Br 56% |
| 24 | 1.32 to 1.39 | 0.81 | 0.25 | 0.996 | Br 57% |
| 25 | 1.35 to 1.40 | 0.76 | 0.18 | 0.996 | Br 57% |
| 26 | 1.36 to 1.42 | 0.80 | 0.23 | 0.996 | Br 57% |
| 27 | 1.39 to 1.45 | 0.76 | 0.20 | 0.996 | Br 58% |
| 28 | 1.42 to 1.47 | 0.86 | 0.21 | 0.996 | Br 57% |
| 29 | 1.44 to 1.50 | 0.84 | 0.20 | 0.995 | Br 58% |
| 30 | 1.47 to 1.52 | 0.82 | 0.22 | 0.995 | Br 59% |
| 31 | 1.49 to 1.55 | 0.84 | 0.20 | 0.995 | Br 59% |
| 32 | 1.52 to 1.56 | 0.85 | 0.20 | 0.995 | Br 60% |
| 33 | 1.53 to 1.58 | 0.80 | 0.20 | 0.995 | Br 60% |
| 34 | 1.56 to 1.61 | 0.84 | 0.17 | 0.995 | Br 60% |
| 35 | 1.58 to 1.63 | 0.86 | 0.19 | 0.995 | Br 59% |
| 36 | 1.60 to 1.65 | 0.83 | 0.22 | 0.994 | Br 60% |
| 37 | 1.62 to 1.67 | 0.85 | 0.22 | 0.994 | Br 60% |
| 38 | 1.65 to 1.69 | 0.84 | 0.19 | 0.994 | Br 60% |
| 39 | 1.66 to 1.72 | 0.86 | 0.20 | 0.994 | Br 61% |
| 40 | 1.69 to 1.74 | 0.91 | 0.18 | 0.994 | Br 62% |
| 41 | 1.71 to 1.76 | 0.91 | 0.19 | 0.994 | Br 63% |
| 42 | 1.72 to 1.78 | 0.92 | 0.15 | 0.993 | Br 64% |
| 43 | 1.75 to 1.80 | 0.97 | 0.15 | 0.993 | Br 65% |
| 44 | 1.77 to 1.82 | 0.98 | 0.17 | 0.993 | Br 65% |
| 45 | 1.80 to 1.84 | 0.98 | 0.17 | 0.993 | Br 65% |
| 46 | 1.82 to 1.86 | 0.99 | 0.18 | 0.993 | Br 65% |
| 47 | 1.85 to 1.89 | 0.99 | 0.16 | 0.993 | Br 66% |
| 48 | 1.86 to 1.91 | 1.01 | 0.17 | 0.992 | Br 67% |
| 49 | 1.89 to 1.93 | 1.03 | 0.16 | 0.992 | Br 66% |
| 50 | 1.91 to 1.96 | 1.04 | 0.15 | 0.992 | Br 68% |
| 51 | 1.93 to 1.98 | 1.02 | 0.15 | 0.992 | Br 67% |
| 52 | 1.95 to 2.01 | 1.06 | 0.12 | 0.992 | Br 66% |
| 53 | 1.97 to 2.02 | 1.08 | 0.17 | 0.991 | Br 67% |
| 54 | 1.99 to 2.06 | 1.11 | 0.15 | 0.991 | Br 68% |
| 55 | 2.03 to 2.07 | 1.10 | 0.15 | 0.991 | Br 68% |
| 56 | 2.06 to 2.09 | 1.09 | 0.14 | 0.991 | Br 68% |
| 57 | 2.08 to 2.12 | 1.08 | 0.16 | 0.991 | Br 70% |
| 58 | 2.10 to 2.14 | 1.11 | 0.16 | 0.990 | Br 69% |
| 59 | 2.12 to 2.17 | 1.11 | 0.15 | 0.990 | Br 70% |
| 60 | 2.14 to 2.20 | 1.07 | 0.15 | 0.990 | Br 70% |
| 61 | 2.18 to 2.21 | 1.06 | 0.17 | 0.990 | Br 71% |
| 62 | 2.19 to 2.24 | 1.05 | 0.13 | 0.990 | Br 69% |
| 63 | 2.23 to 2.26 | 1.08 | 0.14 | 0.989 | Br 70% |
| 64 | 2.25 to 2.29 | 1.14 | 0.14 | 0.989 | Br 69% |
| 65 | 2.27 to 2.31 | 1.14 | 0.12 | 0.989 | Br 69% |
| 66 | 2.30 to 2.34 | 1.14 | 0.14 | 0.989 | Br 70% |
| 67 | 2.33 to 2.36 | 1.15 | 0.18 | 0.988 | Br 70% |
| 68 | 2.34 to 2.39 | 1.14 | 0.17 | 0.988 | Br 71% |
| 69 | 2.36 to 2.41 | 1.11 | 0.16 | 0.988 | Br 71% |
| 70 | 2.38 to 2.43 | 1.11 | 0.16 | 0.988 | Br 71% |
| 71 | 2.41 to 2.46 | 1.11 | 0.15 | 0.987 | Br 71% |
| 72 | 2.43 to 2.49 | 1.14 | 0.12 | 0.987 | Br 72% |
| 73 | 2.45 to 2.51 | 1.14 | 0.14 | 0.987 | Br 71% |
| 74 | 2.48 to 2.54 | 1.09 | 0.16 | 0.987 | Br 72% |
| 75 | 2.50 to 2.55 | 1.12 | 0.16 | 0.987 | Br 72% |
| 76 | 2.53 to 2.57 | 1.13 | 0.15 | 0.986 | Br 73% |
| 77 | 2.54 to 2.60 | 1.11 | 0.15 | 0.986 | Br 72% |
| 78 | 2.58 to 2.64 | 1.13 | 0.13 | 0.986 | Br 74% |
| 79 | 2.61 to 2.66 | 1.15 | 0.14 | 0.985 | Br 73% |
| 80 | 2.64 to 2.69 | 1.14 | 0.14 | 0.985 | Br 74% |
| 81 | 2.66 to 2.73 | 1.24 | 0.14 | 0.985 | Br 73% |
| 82 | 2.70 to 2.77 | 1.23 | 0.16 | 0.984 | Br 72% |
| 83 | 2.72 to 2.80 | 1.32 | 0.17 | 0.984 | Br 70% |
| 84 | 2.77 to 2.83 | 1.30 | 0.16 | 0.983 | Br 69% |
| 85 | 2.80 to 2.88 | 1.40 | 0.15 | 0.983 | Br 70% |
| 86 | 2.84 to 2.89 | 1.37 | 0.18 | 0.983 | Br 70% |
| 87 | 2.87 to 2.92 | 1.30 | 0.16 | 0.982 | Br 73% |
| 88 | 2.89 to 2.95 | 1.31 | 0.15 | 0.982 | Br 74% |
| 89 | 2.92 to 2.98 | 1.28 | 0.15 | 0.982 | Br 74% |
| 90 | 2.96 to 3.01 | 1.34 | 0.18 | 0.981 | Br 72% |
| 91 | 2.99 to 3.04 | 1.26 | 0.17 | 0.981 | Br 74% |
| 92 | 3.02 to 3.06 | 1.26 | 0.14 | 0.980 | Br 73% |
| 93 | 3.05 to 3.09 | 1.28 | 0.15 | 0.980 | Br 73% |
| 94 | 3.08 to 3.13 | 1.32 | 0.15 | 0.980 | Br 72% |
| 95 | 3.11 to 3.16 | 1.47 | 0.17 | 0.979 | Br 68% |
| 96 | 3.13 to 3.19 | 1.42 | 0.13 | 0.979 | Br 68% |
| 97 | 3.17 to 3.24 | 1.26 | 0.18 | 0.978 | Br 71% |
| 98 | 3.20 to 3.26 | 1.17 | 0.13 | 0.978 | Br 69% |
| 99 | 3.22 to 3.30 | 1.20 | 0.11 | 0.977 | Br 65% |
| 100 | 3.28 to 3.35 | 1.26 | 0.14 | 0.977 | Br 61% |
| 101 | 3.32 to 3.38 | 1.38 | 0.19 | 0.976 | Br 57% |
| 102 | 3.36 to 3.45 | 1.32 | 0.17 | 0.976 | Br 63% |
| 103 | 3.43 to 3.48 | 1.15 | 0.14 | 0.975 | Br 65% |
| 104 | 3.46 to 3.53 | 1.23 | 0.12 | 0.974 | Br 65% |
| 105 | 3.53 to 3.57 | 1.28 | 0.14 | 0.974 | Br 64% |
| 106 | 3.56 to 3.61 | 1.33 | 0.16 | 0.973 | Br 59% |
| 107 | 3.59 to 3.67 | 1.48 | 0.19 | 0.972 | Br 48% |
| 108 | 3.66 to 3.71 | 1.13 | 0.16 | 0.972 | Br 51% |
| 109 | 3.69 to 3.74 | 1.08 | 0.14 | 0.971 | Br 51% |
| 110 | 3.74 to 3.80 | 1.25 | 0.10 | 0.970 | Br 60% |
| 111 | 3.78 to 3.82 | 1.31 | 0.11 | 0.970 | Br 64% |
| 112 | 3.82 to 3.86 | 1.16 | 0.13 | 0.969 | Br 62% |
| 113 | 3.86 to 3.91 | 1.01 | 0.08 | 0.968 | Br 64% |
| 114 | 3.92 to 3.95 | 1.37 | 0.12 | 0.968 | Br 46% |
| 115 | 3.94 to 3.99 | 1.28 | 0.17 | 0.967 | Br 46% |
| 116 | 3.98 to 4.02 | 1.23 | 0.21 | 0.967 | Br 46% |
| 117 | 4.00 to 4.06 | 1.30 | 0.18 | 0.966 | Br 48% |
| 118 | 4.05 to 4.09 | 1.37 | 0.13 | 0.965 | Br 56% |
| 119 | 4.07 to 4.14 | 1.47 | 0.15 | 0.965 | Na 40% |
| 120 | 4.17 to 4.24 | 1.41 | 0.09 | 0.963 | Br 40% |
| 121 | 4.22 to 4.27 | 1.41 | 0.16 | 0.962 | Br 41% |
| 122 | 4.26 to 4.30 | 1.37 | 0.19 | 0.962 | Br 42% |
| 123 | 4.29 to 4.35 | 1.27 | 0.18 | 0.961 | Br 49% |
| 124 | 4.32 to 4.38 | 1.28 | 0.16 | 0.961 | Br 47% |
| 125 | 4.36 to 4.40 | 1.11 | 0.14 | 0.960 | Na 39% |
| 126 | 4.40 to 4.48 | 1.25 | 0.11 | 0.959 | Br 45% |
| 127 | 4.45 to 4.53 | 1.16 | 0.11 | 0.958 | Br 50% |
| 128 | 4.52 to 4.57 | 1.08 | 0.13 | 0.957 | Br 48% |
| 129 | 4.56 to 4.60 | 1.07 | 0.15 | 0.956 | Na 39% |
| 130 | 4.59 to 4.66 | 0.72 | 0.21 | 0.955 | Br 43% |
| 131 | 4.65 to 4.69 | 0.54 | 0.18 | 0.955 | Br 37% |
| 132 | 4.69 to 4.75 | 0.57 | 0.28 | 0.954 | Br 36% |
| 133 | 4.73 to 4.79 | 0.63 | 0.21 | 0.953 | Br 45% |
| 134 | 4.77 to 4.83 | 0.95 | 0.30 | 0.952 | Br 44% |
| 135 | 4.81 to 4.85 | 1.14 | 0.18 | 0.952 | Br 43% |
| 136 | 4.85 to 4.90 | 1.17 | 0.20 | 0.951 | Br 40% |
| 137 | 4.88 to 4.93 | 1.22 | 0.12 | 0.950 | Br 35% |
| 138 | 4.91 to 4.99 | 1.12 | 0.13 | 0.949 | Na 40% |
| 139 | 5.00 to 5.04 | 1.64 | 0.42 | 0.948 | Na 45% |
| 140 | 5.02 to 5.10 | 1.20 | 0.24 | 0.947 | Na 38% |
| 141 | 5.09 to 5.14 | 1.05 | 0.21 | 0.946 | Br 37% |
| 142 | 5.14 to 5.21 | 0.95 | 0.25 | 0.945 | Br 30% |
| 143 | 5.19 to 5.25 | 0.71 | 0.18 | 0.944 | Br 40% |
| 144 | 5.24 to 5.28 | 0.58 | 0.18 | 0.943 | Br 51% |
| 145 | 5.28 to 5.34 | 0.70 | 0.22 | 0.942 | Br 33% |
| 146 | 5.33 to 5.38 | 0.92 | 0.19 | 0.941 | Na 36% |
| 147 | 5.38 to 5.46 | 0.89 | 0.22 | 0.940 | Na 34% |
| 148 | 5.43 to 5.49 | 1.02 | 0.17 | 0.939 | Na 41% |
| 149 | 5.46 to 5.53 | 1.17 | 0.23 | 0.938 | Na 47% |
| 150 | 5.49 to 5.61 | 0.77 | 0.21 | 0.936 | Na 30% |
| 151 | 5.57 to 5.68 | 0.73 | 0.21 | 0.935 | Na 34% |
| 152 | 5.64 to 5.74 | 0.52 | 0.39 | 0.934 | Li 34% |
| 153 | 5.72 to 5.81 | 0.91 | 0.09 | 0.932 | Na 51% |
| 154 | 5.80 to 5.84 | 0.70 | 0.10 | 0.931 | Na 61% |
| 155 | 5.84 to 5.89 | 1.05 | 0.15 | 0.930 | Cu 31% |
| 156 | 5.89 to 5.96 | 0.81 | 0.24 | 0.929 | Li 40% |
| 157 | 5.92 to 6.03 | 0.56 | 0.11 | 0.927 | Li 54% |
| 158 | 6.01 to 6.13 | 0.82 | 0.14 | 0.925 | Li 33% |
| 159 | 6.12 to 6.17 | 0.91 | 0.08 | 0.923 | Na 24% |
| 160 | 6.17 to 6.29 | 0.85 | 0.11 | 0.921 | Li 30% |
| 161 | 6.24 to 6.36 | 0.89 | 0.14 | 0.919 | Li 34% |
| 162 | 6.38 to 6.51 | 0.28 | 0.19 | 0.916 | Li 56% |
| 163 | 6.48 to 6.63 | 0.56 | 0.25 | 0.913 | Li 56% |
| 164 | 6.56 to 6.82 | 0.32 | 0.17 | 0.911 | Li 68% |
| 165 | 6.75 to 6.95 | 0.30 | 0.16 | 0.906 | Li 65% |
| 166 | 6.91 to 7.04 | 0.78 | 0.13 | 0.903 | Li 73% |
| 167 | 7.08 to 7.15 | 1.01 | 0.09 | 0.898 | Li 45% |
| 168 | 7.17 to 7.23 | 0.83 | 0.09 | 0.897 | Ga 41% |
| 169 | 7.27 to 7.31 | 0.59 | 0.06 | 0.894 | Ga 43% |
| 170 | 7.31 to 7.42 | 0.78 | 0.09 | 0.892 | Li 57% |
| 171 | 7.40 to 7.55 | 0.63 | 0.14 | 0.889 | Li 64% |
| 172 | 7.75 to 7.94 | −0.18 | 0.09 | 0.879 | Li 88% |
| 173 | 7.97 to 8.14 | 0.18 | 0.09 | 0.873 | Li 86% |
| 174 | 8.25 to 8.32 | 0.77 | 0.13 | 0.866 | Li 89% |
| 175 | 8.31 to 8.60 | 0.35 | 0.18 | 0.862 | Li 86% |
| 176 | 8.66 to 8.75 | 1.15 | 0.39 | 0.853 | Li 82% |
| 177 | 8.74 to 8.80 | −0.31 | 0.41 | 0.851 | Cu 54% |
| 178 | 8.83 to 9.20 | 1.44 | 0.27 | 0.845 | Li 92% |
| 179 | 9.24 to 9.68 | 0.21 | 0.16 | 0.833 | Li 92% |
| 180 | 10.17 to 10.30 | 1.64 | 0.02 | 0.804 | Li 96% |

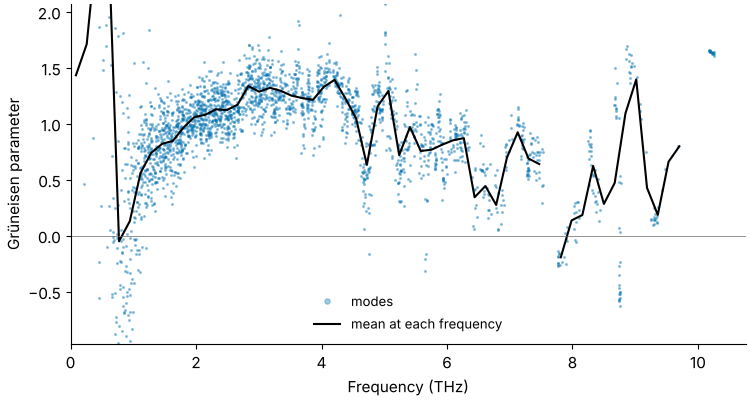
The volume Grüneisen parameters of 2,500 modes of S8 picked at random from the mesh, of which 32 lie outside the plot. A positive one softens as the crystal swells. Modes with a negative one hold 3.7% of the heat capacity at 300 K.

#### Expansion to first order

Warming at a fixed cell builds up a thermal pressure, positive in compression, whose slope with temperature is Σ c·γᵢ/V over the modes, where c is a mode's heat capacity. Letting the cell yield turns that into α = S·Σ c·γ/V. At 300 K, Cv = 2.8979 k per atom and V = 24.687 Å³ per atom, so Cv/V = 1.6207 MPa/K.

| Direction | γ, weighted by heat capacity | Thermal pressure's slope (MPa/K) | α (10⁻⁶/K) |
| --- | --- | --- | --- |
| xx | 0.923 | 1.496 | 22.01 |
| yy | 0.771 | 1.249 | 11.08 |
| zz | 1.259 | 2.040 | 46.12 |
| yz | −0.051 | −0.082 | −10.56 |
| xz | −0.182 | −0.295 | −36.26 |
| xy | 0.035 | 0.056 | 1.52 |

The first three add up to a volume coefficient of 79.2×10⁻⁶/K, and the shears are engineering strains. The tensor's principal values are 9.4, 13.4, 56.4×10⁻⁶/K. Zero-point motion alone swells the static cell by 0.65% in volume. The heat capacity at constant pressure adds T·V·α·C·α, which is 0.0818 k per atom at 300 K.

| T (K) | γ = αBV/Cv | α along a (10⁻⁶/K) | along b | along c | α volume | Volume over the static one (%) | Cp (J/(K mol of atoms)) |
| --- | --- | --- | --- | --- | --- | --- | --- |
| 30 | 0.939 | 4.86 | 1.75 | 23.26 | 23.13 | 0.672 | 7.182 |
| 40 | 0.968 | 8.03 | 4.53 | 27.92 | 33.37 | 0.701 | 10.056 |
| 50 | 0.983 | 10.76 | 6.75 | 31.50 | 41.97 | 0.738 | 12.469 |
| 75 | 0.987 | 15.43 | 9.91 | 37.49 | 56.70 | 0.864 | 16.813 |
| 100 | 0.980 | 17.98 | 11.13 | 40.96 | 65.04 | 1.017 | 19.474 |
| 125 | 0.974 | 19.43 | 11.61 | 43.07 | 69.97 | 1.186 | 21.149 |
| 150 | 0.969 | 20.32 | 11.80 | 44.42 | 73.06 | 1.365 | 22.252 |
| 200 | 0.962 | 21.27 | 11.91 | 45.93 | 76.49 | 1.740 | 23.563 |
| 250 | 0.959 | 21.75 | 11.93 | 46.70 | 78.23 | 2.127 | 24.299 |
| 300 | 0.957 | 22.01 | 11.93 | 47.14 | 79.21 | 2.521 | 24.775 |
| 350 | 0.956 | 22.18 | 11.92 | 47.41 | 79.83 | 2.919 | 25.117 |
| 400 | 0.955 | 22.29 | 11.92 | 47.59 | 80.23 | 3.319 | 25.385 |
| 450 | 0.955 | 22.36 | 11.91 | 47.72 | 80.51 | 3.721 | 25.609 |
| 500 | 0.954 | 22.41 | 11.91 | 47.81 | 80.71 | 4.124 | 25.804 |

Under 30 K the mesh is too coarse for the few modes that count. By 600 K the strain from warming has passed 1.7% in the mean or 3% in one direction, and a theory of first order gives no value.

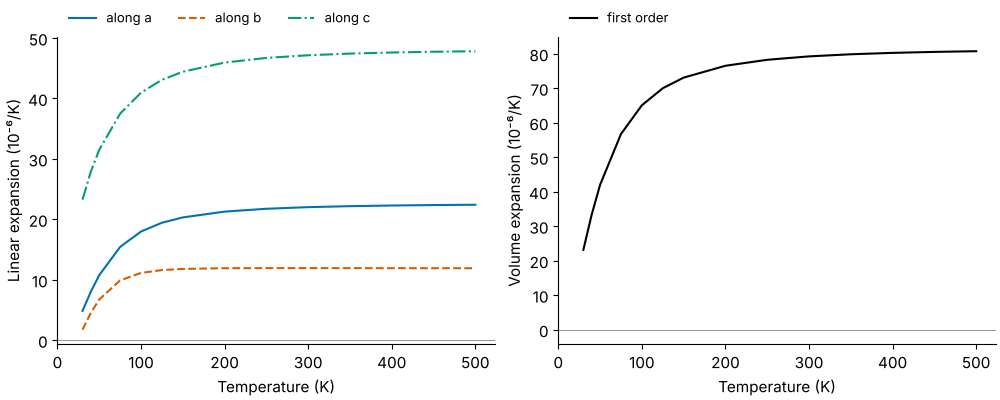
The coefficients of thermal expansion of S8, along the conventional cell's axes to first order (left) and of its volume (right). The first-order curves end before the strain from warming passes 1.7% in the mean or 3% in one direction.

#### The quasi-harmonic approximation over volume

At each of these volumes the cell's shape and the atoms were relaxed in the static potential, and the phonons were calculated again. Energies are in meV per atom, the static one being measured from the static minimum.

| Change (%) | Volume (Å³/atom) | Static energy | Static pressure (GPa) | Lowest mode (THz) | Mean (THz) | Phonons' free energy at 0 K | 300 K | 600 K | 900 K | In the fit |
| --- | --- | --- | --- | --- | --- | --- | --- | --- | --- | --- |
| −3.5 | 23.823 | 1.95 | 0.731 | 0.02 | 3.603 | 22.35 | −56.34 | −222.34 | −428.44 | no |
| −2.0 | 24.194 | 0.63 | 0.410 | 0.06 | 3.569 | 22.14 | −56.99 | −223.61 | −430.34 | no |
| −1.0 | 24.441 | 0.15 | 0.203 | 0.06 | 3.542 | 21.97 | −57.50 | −224.61 | −431.83 | no |
| 0.0 | 24.687 | 0.00 | 0.000 | 0.04 | 3.509 | 21.77 | −58.35 | −226.26 | −434.30 | no |
| 1.0 | 24.934 | 0.15 | −0.189 | 1.17i | 3.474 | 21.57 | −57.96 | −224.87 | −431.70 | no |
| 2.0 | 25.181 | 0.57 | −0.368 | 0.03 | 3.449 | 21.40 | −59.62 | −228.74 | −438.00 | no |
| 3.5 | 25.552 | 1.72 | −0.616 | 0.04 | 3.406 | 21.13 | −60.66 | −230.78 | −441.05 | no |
| 5.0 | 25.922 | 3.40 | −0.838 | 0.03 | 3.361 | 20.85 | −61.88 | −233.18 | −444.64 | no |
| 7.0 | 26.416 | 6.27 | −0.986 | 0.06i | 3.326 | 20.64 | −63.42 | −236.24 | −449.22 | no |
| 9.5 | 27.033 | 10.44 | −1.186 | 0.02i | 3.285 | 20.38 | −64.84 | −239.06 | −453.45 | no |

Modes that are imaginary or under 0.1 THz are left out of the sums, and take their entropy with them. So the fit uses the longest run of volumes round the static one in which a real lowest mode keeps a third of its frequency, the share that is left out changes by under 0.05%, the cell relaxed, and the results lie on smooth curves.

Fewer than five volumes remain, or the least free energy lies outside them even at 0 K, so this route gives no value.

#### Error bars

The first-order calculation was repeated with a supercell of 720 atoms, a mesh of 6×4×4 and strains of ±1.0%. Its lowest mode is 0.18 THz. At 300 K the two runs give the following.

| Run | α along a (10⁻⁶/K) | along b | along c | α volume | γ = αBV/Cv | Static B (GPa) | Cp (J/(K mol of atoms)) | Entropy (J/(K mol of atoms)) |
| --- | --- | --- | --- | --- | --- | --- | --- | --- |
| Main | 22.01 | 11.93 | 47.14 | 79.21 | 0.96 | 19.58 | 24.77 | 44.58 |
| Repeated | 24.54 | 24.00 | 37.69 | 74.64 | 0.90 | 19.54 | 24.66 | 44.59 |

| Value | Source | Arithmetic | Change |
| --- | --- | --- | --- |
| Volume expansion, first order (10⁻⁶/K) | supercell, mesh and strain | 74.64 − 79.21 | −4.57 |
| Grüneisen parameter, αBV/Cv | supercell, mesh and strain | 0.90 − 0.96 | −0.06 |
| Cp (J/(K mol of atoms)) | supercell, mesh and strain | 24.66 − 24.77 | −0.11 |
| Cp (J/(K mol of atoms)) | the expansion's bar | 2 × 4.57/79.21 × 0.68, which is Cp − Cv | 0.08 |
| Vibrational entropy (J/(K mol of atoms)) | supercell, mesh and strain | 44.59 − 44.58 | 0.01 |
| Static bulk modulus (GPa) | supercell, mesh and strain | 19.54 − 19.58 | −0.04 |

A value's bar is the root of the sum of the squares of its changes, and at least one in the last place that is printed.

### The polymorph's values

| At 300 K | Value | Error bar | The bar covers |
| --- | --- | --- | --- |
| Volume expansion, first order (10⁻⁶/K) | 79.2 | ±4.6 | supercell, mesh and strain |
| Grüneisen parameter, αBV/Cv | 0.96 | ±0.06 | supercell, mesh and strain |
| Cp (J/(K mol of atoms)) | 24.77 | ±0.14 | supercell, mesh and strain; the expansion's bar |
| Vibrational entropy (J/(K mol of atoms)) | 44.58 | ±0.01 | supercell, mesh and strain |
| Static bulk modulus (GPa) | 19.6 | ±0.1 | supercell, mesh and strain |
| Cp (J/(g K)) | 0.410 | ±0.002 | supercell, mesh and strain; the expansion's bar |
| Debye temperature of the hot limit, from the mean square frequency (K) | 253 | not calculated | nothing |

The linear expansion of S8 at 300 K, to first order and in 10⁻⁶/K, is:

| Run | Along a | Along b | Along c | Least principal value | Middle | Greatest |
| --- | --- | --- | --- | --- | --- | --- |
| Main | 22.0 | 11.9 | 47.1 | 9.4 | 13.4 | 56.4 |
| Repeated with other settings | 24.5 | 24.0 | 37.7 | 2.0 | 32.9 | 39.7 |

As a test, six supercells were drawn from the harmonic phonons' own distribution of displacements, with zero-point motion. This is the rms force that the harmonic constants miss in them, as a share of the whole, at the first of 100, 300 and 600 K where it passes 40%. The test's supercell is smaller than the phonons', and has harmonic constants of its own. A large share need not shift an element's mean frequency much.

| T (K) | All atoms of S8 | Li | Na | Cu | Ga | Br |
| --- | --- | --- | --- | --- | --- | --- |
| 100 | 33% | 43% | 27% | 35% | 32% | 32% |
| 300 | 53% | 68% | 51% | 58% | 45% | 51% |

No bar covers anharmonicity beyond the quasi-harmonic level or the functional's error. For S8 the route over volume gave too little to compare with, so the expansion's bar lacks the two theories' difference, which may be its largest part. For these phonons DFT's structure of S8 was relaxed afresh in the learned potential, which changed it by 0.9% in volume and up to 0.72 Å in an atom's place. The phonons are those of the result, which can differ from the search's structure too. In S8 53% of the rms force at 300 K isn't harmonic, so its values at that temperature and above are rough. For Li in S8 43% of the rms force isn't harmonic at 100 K, so that element's motion is rough from there. No separate long-range electric term is added to the phonons, so the splitting of longitudinal from transverse optical modes is missing at Γ and rough near it. Values above room temperature assume that the phase survives.

## Powder patterns and thermal motion of polymorph S8

DFT here is VASP in r²SCAN+rVV10.

The phonons here are calculated in the learned interatomic potential that was used for the structure search.

A powder pattern is how a laboratory would recognise the phase. The lines' places follow from the cell by Bragg's law, λ = 2d sin θ, and their strengths from the structure factor F = Σ f·exp(−2π² g·U·g)·exp(2πi g·r), summed over the atoms. Here g is the reciprocal vector of length 1/d, r an atom's place, U its tensor of mean square displacements, and f its scattering strength. For X-rays f starts at the atomic number and falls with sin θ/λ, and for neutrons it's a fixed length, which doesn't grow with the atomic number. Both come from standard tables for neutral, natural atoms. The wavelength is set to λ = 1.5406 Å (copper Kα₁) throughout.

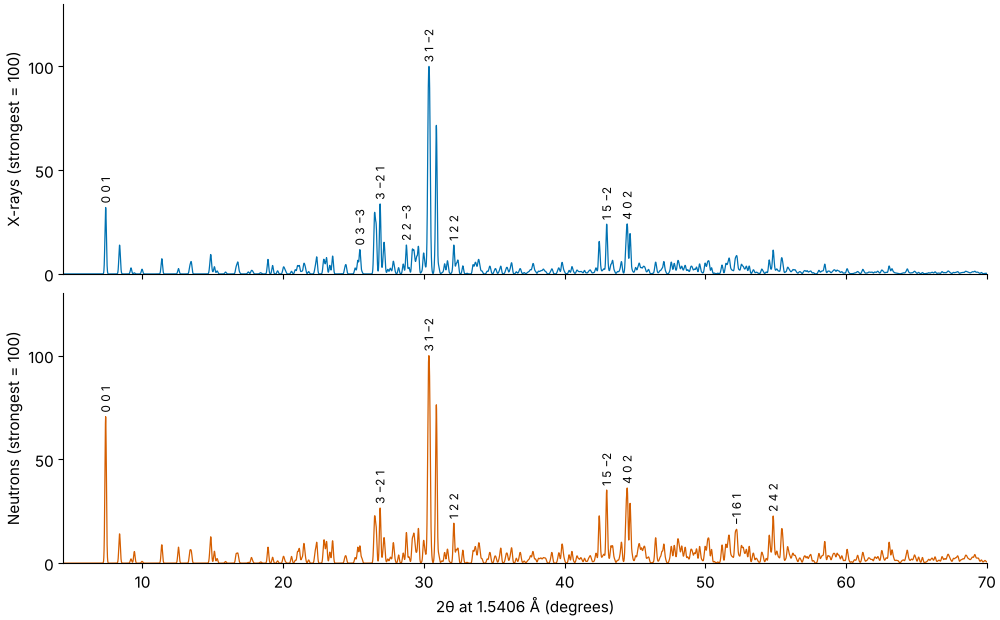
The calculated powder pattern of S8, for X-rays (top) and neutrons (bottom). Lines are given a full width of 0.12°, and some strong peaks are labelled, in the conventional cell of S8, by the reflection that adds the most at their top.

### Polymorph S8

DFT's static cell, in P1, has a = 10.659, b = 12.459 and c = 13.202 Å, with α = 111.3°, β = 97.0° and γ = 110.4°. The thermal strain comes from the learned potential's phonons in twelve strained cells. To first order it is the elastic compliance times Σ E·γ/V, where E is a mode's energy with its zero-point part, γ its Grüneisen tensor and V the volume. At 300 K that gives 0.70%, 0.36% and 1.48% along a, b and c. The cell then has a = 10.734, b = 12.504 and c = 13.397 Å, with α = 111.0°, β = 97.5° and γ = 110.4°, which is 2.5% larger in volume. The fractional coordinates are left as DFT's.

#### Thermal motion

An atom of mass m has U = Σ E·e·e*/(m·ω²), averaged over the mesh's wave vectors and summed over the branches, where E is a mode's energy with its zero-point part and e the atom's part of its eigenvector. These come from the learned potential's harmonic phonons, on a mesh of 8×6×6. A finite mesh misses a little of the longest waves' motion. At 300 K the distinct sites have the following, in Å², with B = 8π²U for the mean.

| Element and Wyckoff letter | x | y | z | Least U | Middle | Greatest | Mean U | B |
| --- | --- | --- | --- | --- | --- | --- | --- | --- |
| Li a | 0.8155 | 0.1584 | 0.3029 | 0.0373 | 0.0396 | 0.0468 | 0.0412 | 3.25 |
| Li a | 0.8721 | 0.6473 | 0.1808 | 0.0283 | 0.0374 | 0.0724 | 0.0460 | 3.63 |
| Li a | 0.6293 | 0.3039 | 0.1527 | 0.0323 | 0.0399 | 0.0592 | 0.0438 | 3.46 |
| Li a | 0.4006 | 0.9394 | 0.1262 | 0.0275 | 0.0509 | 0.1171 | 0.0652 | 5.15 |
| Li a | 0.1856 | 0.5714 | 0.1050 | 0.0302 | 0.0530 | 0.0645 | 0.0492 | 3.89 |
| Li a | 0.4756 | 0.2163 | 0.3901 | 0.0288 | 0.0396 | 0.0654 | 0.0446 | 3.52 |
| Li a | 0.0571 | 0.5072 | 0.3427 | 0.0371 | 0.0400 | 0.0572 | 0.0447 | 3.53 |
| Na a | 0.4575 | 0.4576 | 0.9664 | 0.0237 | 0.0291 | 0.1095 | 0.0541 | 4.27 |
| Na a | 0.3574 | 0.4222 | 0.2697 | 0.0241 | 0.0320 | 0.0469 | 0.0344 | 2.71 |
| Na a | 0.7940 | 0.3679 | 0.8906 | 0.0246 | 0.0288 | 0.0322 | 0.0285 | 2.25 |
| Na a | 0.5563 | 0.0057 | 0.8465 | 0.0274 | 0.0348 | 0.0412 | 0.0345 | 2.72 |
| Na a | 0.1158 | 0.0444 | 0.2031 | 0.0232 | 0.0290 | 0.0375 | 0.0299 | 2.36 |
| Na a | 0.2126 | 0.3434 | 0.5356 | 0.0265 | 0.0433 | 0.0596 | 0.0431 | 3.41 |
| Na a | 0.0376 | 0.9804 | 0.5373 | 0.0249 | 0.0569 | 0.1466 | 0.0761 | 6.01 |
| Na a | 0.9582 | 0.2168 | 0.0523 | 0.0245 | 0.0279 | 0.0327 | 0.0284 | 2.24 |
| Cu a | 0.6209 | 0.8500 | 0.2749 | 0.0265 | 0.0411 | 0.0544 | 0.0407 | 3.21 |
| Cu a | 0.3863 | 0.7616 | 0.5374 | 0.0249 | 0.0970 | 0.2152 | 0.1124 | 8.87 |
| Cu a | 0.6689 | 0.6307 | 0.6037 | 0.0220 | 0.0250 | 0.0314 | 0.0261 | 2.06 |
| Cu a | 0.4827 | 0.7381 | 0.9308 | 0.0232 | 0.0261 | 0.0436 | 0.0310 | 2.45 |
| Cu a | 0.0053 | 0.2651 | 0.7397 | 0.0285 | 0.0397 | 0.0457 | 0.0380 | 3.00 |
| Cu a | 0.8865 | 0.6701 | 0.7309 | 0.0170 | 0.0203 | 0.0459 | 0.0277 | 2.19 |
| Cu a | 0.3704 | 0.1724 | 0.6303 | 0.0291 | 0.0346 | 0.0436 | 0.0358 | 2.82 |
| Cu a | 0.1674 | 0.7806 | 0.6020 | 0.0278 | 0.0608 | 0.1874 | 0.0920 | 7.26 |
| Ga a | 0.7193 | 0.8675 | 0.0061 | 0.0179 | 0.0285 | 0.0369 | 0.0277 | 2.19 |
| Ga a | 0.2416 | 0.1091 | 0.9169 | 0.0326 | 0.0415 | 0.0455 | 0.0399 | 3.15 |
| Ga a | 0.9075 | 0.4844 | 0.5990 | 0.0214 | 0.0341 | 0.0419 | 0.0325 | 2.57 |
| Ga a | 0.6471 | 0.0433 | 0.5718 | 0.0294 | 0.0422 | 0.0528 | 0.0415 | 3.27 |
| Ga a | 0.0500 | 0.6995 | 0.8912 | 0.0160 | 0.0269 | 0.0369 | 0.0266 | 2.10 |
| Ga a | 0.7622 | 0.6468 | 0.4501 | 0.0198 | 0.0246 | 0.0389 | 0.0278 | 2.19 |
| Ga a | 0.6647 | 0.5622 | 0.7543 | 0.0143 | 0.0214 | 0.0267 | 0.0208 | 1.64 |
| Br a | 0.0767 | 0.2817 | 0.2932 | 0.0210 | 0.0221 | 0.0254 | 0.0228 | 1.80 |
| Br a | 0.8393 | 0.9219 | 0.2160 | 0.0188 | 0.0253 | 0.0473 | 0.0305 | 2.40 |
| Br a | 0.6301 | 0.5321 | 0.2279 | 0.0191 | 0.0255 | 0.0310 | 0.0252 | 1.99 |
| Br a | 0.1654 | 0.5806 | 0.5714 | 0.0244 | 0.0283 | 0.0342 | 0.0290 | 2.29 |
| Br a | 0.9273 | 0.2540 | 0.5539 | 0.0214 | 0.0267 | 0.0501 | 0.0327 | 2.59 |
| Br a | 0.7373 | 0.8626 | 0.4494 | 0.0188 | 0.0273 | 0.0513 | 0.0325 | 2.56 |
| Br a | 0.3262 | 0.8347 | 0.9010 | 0.0185 | 0.0251 | 0.0316 | 0.0251 | 1.98 |
| Br a | 0.0827 | 0.4939 | 0.8756 | 0.0172 | 0.0303 | 0.0341 | 0.0272 | 2.15 |
| Br a | 0.8382 | 0.1426 | 0.8087 | 0.0208 | 0.0268 | 0.0316 | 0.0264 | 2.09 |
| Br a | 0.3846 | 0.1659 | 0.1768 | 0.0213 | 0.0228 | 0.0287 | 0.0242 | 1.91 |
| Br a | 0.1340 | 0.7938 | 0.1147 | 0.0200 | 0.0296 | 0.0439 | 0.0312 | 2.46 |
| Br a | 0.9359 | 0.4559 | 0.1278 | 0.0206 | 0.0220 | 0.0343 | 0.0257 | 2.03 |
| Br a | 0.4655 | 0.4306 | 0.4783 | 0.0164 | 0.0257 | 0.0319 | 0.0246 | 1.95 |
| Br a | 0.2394 | 0.0984 | 0.4339 | 0.0194 | 0.0312 | 0.0420 | 0.0309 | 2.44 |
| Br a | 0.0011 | 0.7267 | 0.3956 | 0.0205 | 0.0239 | 0.0431 | 0.0292 | 2.30 |
| Br a | 0.5788 | 0.7925 | 0.6722 | 0.0194 | 0.0285 | 0.0457 | 0.0312 | 2.46 |
| Br a | 0.4223 | 0.5299 | 0.7765 | 0.0164 | 0.0197 | 0.0337 | 0.0233 | 1.84 |
| Br a | 0.2063 | 0.2083 | 0.7402 | 0.0211 | 0.0307 | 0.0365 | 0.0294 | 2.32 |
| Br a | 0.6955 | 0.1037 | 0.0912 | 0.0207 | 0.0228 | 0.0303 | 0.0246 | 1.94 |
| Br a | 0.4410 | 0.6996 | 0.1011 | 0.0202 | 0.0233 | 0.0416 | 0.0284 | 2.24 |
| Br a | 0.2274 | 0.3508 | 0.0435 | 0.0204 | 0.0233 | 0.0285 | 0.0241 | 1.90 |
| Br a | 0.7908 | 0.3809 | 0.3742 | 0.0204 | 0.0227 | 0.0411 | 0.0281 | 2.22 |
| Br a | 0.5635 | 0.0391 | 0.3330 | 0.0198 | 0.0265 | 0.0332 | 0.0265 | 2.09 |
| Br a | 0.3076 | 0.6491 | 0.3382 | 0.0227 | 0.0309 | 0.0432 | 0.0323 | 2.55 |
| Br a | 0.0133 | 0.8524 | 0.6987 | 0.0188 | 0.0204 | 0.0558 | 0.0317 | 2.50 |
| Br a | 0.6095 | 0.3185 | 0.6744 | 0.0170 | 0.0226 | 0.0305 | 0.0233 | 1.84 |
| Br a | 0.3665 | 0.9719 | 0.6408 | 0.0225 | 0.0273 | 0.0461 | 0.0320 | 2.52 |
| Br a | 0.9539 | 0.9665 | 0.9766 | 0.0178 | 0.0270 | 0.0300 | 0.0249 | 1.97 |
| Br a | 0.7469 | 0.5953 | 0.9681 | 0.0201 | 0.0266 | 0.0299 | 0.0255 | 2.02 |
| Br a | 0.5359 | 0.2495 | 0.9412 | 0.0220 | 0.0235 | 0.0269 | 0.0242 | 1.91 |

| T (K) | Mean U of Li | Mean U of Na | Mean U of Cu | Mean U of Ga | Mean U of Br |
| --- | --- | --- | --- | --- | --- |
| 0 | 0.0128 | 0.0066 | 0.0044 | 0.0035 | 0.0031 |
| 100 | 0.0203 | 0.0152 | 0.0174 | 0.0108 | 0.0096 |
| 200 | 0.0334 | 0.0279 | 0.0338 | 0.0208 | 0.0185 |
| 300 | 0.0478 | 0.0411 | 0.0504 | 0.0310 | 0.0275 |
| 400 | 0.0627 | 0.0545 | 0.0671 | 0.0412 | 0.0366 |
| 600 | 0.0928 | 0.0814 | 0.1006 | 0.0616 | 0.0548 |
| 900 | 0.1384 | 0.1218 | 0.1508 | 0.0924 | 0.0822 |

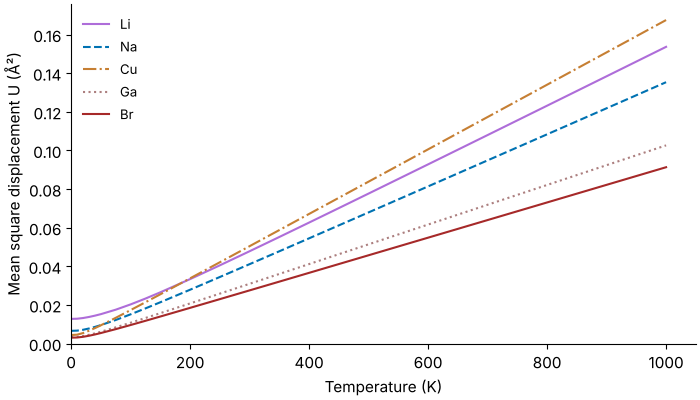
The harmonic mean square displacement along one direction in S8, averaged over directions and over each element's atoms. What remains at 0 K is zero-point motion.

#### The strongest X-ray line, worked through

For 3 1 −2, d = 2.9464 Å, so 2θ = 30.31° and sin θ/λ = 0.1697 per Å. Each element's sum is over its atoms in the calculated cell of 60, and holds their phases and thermal factors.

| Element | f (electrons) | Sum, real part | Imaginary part |
| --- | --- | --- | --- |
| Li | 1.83 | 5.185 | −2.751 |
| Na | 8.75 | 7.022 | −1.662 |
| Cu | 24.64 | 2.224 | 0.431 |
| Ga | 26.02 | 5.988 | 0.235 |
| Br | 29.14 | 19.345 | −3.920 |

Adding f times each sum gives |F| = 853.5 electrons. The line's strength is |F|² times the number of equivalent reflections, 2, times the Lorentz and polarisation factor (1 + cos²2θ)/(sin²θ·cos θ) = 26.5. Neutrons have the same form without the factor 1 + cos²2θ.

#### Lines

From 2θ = 3.1° to 70°, 494 distinct reflections reach 1% of the strongest for X-rays or for neutrons. These are the 150 strongest. Reflections that overlap are listed apart.

| h k l | d (Å) | 2θ (°) | Equivalents | X-ray F (electrons) | X-ray strength (strongest = 100) | Neutron F (fm) | Neutron strength (strongest = 100) |
| --- | --- | --- | --- | --- | --- | --- | --- |
| 0 0 1 | 11.9673 | 7.38 | 2 | 132.2 | 43.5 | 50.6 | 93.4 |
| 0 1 0 | 10.5582 | 8.37 | 2 | 95.2 | 17.5 | 25.2 | 18.0 |
| 1 0 0 | 9.6232 | 9.18 | 2 | 49.6 | 4.0 | 10.7 | 2.7 |
| 1 −1 0 | 9.3804 | 9.42 | 2 | 21.5 | 0.7 | 18.2 | 7.4 |
| 1 −1 1 | 7.7754 | 11.37 | 2 | 97.8 | 10.0 | 27.5 | 11.7 |
| −1 1 1 | 7.0441 | 12.56 | 2 | 64.2 | 3.5 | 28.3 | 10.2 |
| 0 1 1 | 6.6195 | 13.37 | 2 | 58.4 | 2.6 | 23.4 | 6.1 |
| 0 1 −2 | 6.5705 | 13.47 | 2 | 96.4 | 6.9 | 24.4 | 6.6 |
| 0 0 2 | 5.9836 | 14.79 | 2 | 77.2 | 3.6 | 21.6 | 4.3 |
| 1 1 0 | 5.9577 | 14.86 | 2 | 99.7 | 6.0 | 30.8 | 8.6 |
| 1 −2 1 | 5.9571 | 14.86 | 2 | 89.6 | 4.9 | 25.8 | 6.1 |
| 0 2 −1 | 5.8593 | 15.11 | 2 | 89.7 | 4.7 | 29.4 | 7.6 |
| 2 −1 0 | 5.3183 | 16.66 | 2 | 91.8 | 4.0 | 27.2 | 5.4 |
| 0 2 0 | 5.2791 | 16.78 | 2 | 114.8 | 6.2 | 26.6 | 5.1 |
| 2 −2 0 | 4.6902 | 18.91 | 2 | 109.9 | 4.5 | 22.7 | 2.9 |
| −1 2 1 | 4.6865 | 18.92 | 2 | 112.2 | 4.6 | 29.2 | 4.8 |
| 1 1 1 | 4.6084 | 19.24 | 2 | 124.6 | 5.5 | 26.1 | 3.7 |
| 1 2 −2 | 4.3104 | 20.59 | 2 | 74.3 | 1.7 | 29.8 | 4.3 |
| −2 2 1 | 4.2237 | 21.02 | 2 | 130.8 | 5.1 | 38.2 | 6.7 |
| −2 1 2 | 4.1969 | 21.15 | 2 | 110.0 | 3.5 | 37.2 | 6.3 |
| 1 0 −3 | 4.1361 | 21.47 | 2 | 146.2 | 6.1 | 51.6 | 11.8 |
| 2 1 −1 | 4.1182 | 21.56 | 2 | 118.9 | 4.0 | 28.6 | 3.6 |
| 0 0 3 | 3.9891 | 22.27 | 2 | 108.9 | 3.1 | 39.2 | 6.3 |
| 1 2 0 | 3.9687 | 22.38 | 2 | 197.3 | 10.1 | 55.3 | 12.5 |
| 1 −3 0 | 3.8831 | 22.88 | 2 | 138.5 | 4.8 | 48.5 | 9.2 |
| 1 −2 3 | 3.8723 | 22.95 | 2 | 122.6 | 3.7 | 42.9 | 7.1 |
| 0 3 −2 | 3.8503 | 23.08 | 2 | 197.9 | 9.6 | 58.8 | 13.3 |
| 1 −1 3 | 3.8128 | 23.31 | 2 | 152.5 | 5.6 | 42.0 | 6.7 |
| 1 2 −3 | 3.7814 | 23.51 | 2 | 104.0 | 2.5 | 33.0 | 4.0 |
| 2 −3 1 | 3.7796 | 23.52 | 2 | 176.4 | 7.3 | 44.2 | 7.3 |
| 2 0 −3 | 3.6354 | 24.47 | 2 | 153.0 | 5.1 | 32.6 | 3.6 |
| 2 1 −3 | 3.5172 | 25.30 | 2 | 157.3 | 5.0 | 42.6 | 5.8 |
| 0 3 −3 | 3.4973 | 25.45 | 2 | 280.9 | 15.7 | 58.0 | 10.7 |
| −2 1 3 | 3.3628 | 26.48 | 2 | 419.6 | 32.2 | 86.5 | 22.1 |
| −1 3 1 | 3.3549 | 26.55 | 2 | 210.4 | 8.1 | 53.5 | 8.4 |
| 1 2 1 | 3.3469 | 26.61 | 2 | 379.7 | 26.1 | 76.7 | 17.2 |
| 3 −2 1 | 3.3136 | 26.88 | 2 | 499.6 | 44.2 | 108.1 | 33.6 |
| 0 2 −4 | 3.2853 | 27.12 | 2 | 168.0 | 4.9 | 37.3 | 3.9 |
| 2 2 −2 | 3.2809 | 27.16 | 2 | 180.3 | 5.6 | 27.2 | 2.1 |
| 2 1 1 | 3.2800 | 27.17 | 2 | 198.4 | 6.8 | 52.0 | 7.6 |
| 2 −2 3 | 3.2032 | 27.83 | 2 | 199.1 | 6.5 | 62.2 | 10.4 |
| 1 2 −4 | 3.1621 | 28.20 | 2 | 160.1 | 4.1 | 44.6 | 5.2 |
| 1 0 −4 | 3.1270 | 28.52 | 2 | 173.6 | 4.7 | 33.8 | 2.9 |
| 1 −4 2 | 3.1036 | 28.74 | 2 | 215.4 | 7.1 | 45.2 | 5.2 |
| 2 2 −3 | 3.1016 | 28.76 | 2 | 256.3 | 10.1 | 70.9 | 12.7 |
| 1 −2 4 | 3.0586 | 29.17 | 2 | 313.3 | 14.6 | 75.6 | 14.1 |
| −3 2 2 | 3.0475 | 29.28 | 2 | 296.8 | 13.0 | 81.1 | 16.1 |
| 0 3 1 | 3.0383 | 29.37 | 2 | 186.4 | 5.1 | 55.5 | 7.5 |
| 2 −4 1 | 3.0272 | 29.48 | 2 | 265.6 | 10.3 | 46.9 | 5.3 |
| 0 3 −4 | 3.0147 | 29.61 | 2 | 348.7 | 17.6 | 95.7 | 21.9 |
| 2 −4 2 | 2.9786 | 29.98 | 2 | 269.2 | 10.2 | 69.3 | 11.2 |
| 3 −2 2 | 2.9687 | 30.08 | 2 | 177.9 | 4.4 | 50.9 | 6.0 |
| 3 0 −3 | 2.9557 | 30.21 | 2 | 198.3 | 5.4 | 50.7 | 5.9 |
| 3 1 −2 | 2.9464 | 30.31 | 2 | 853.5 | 100.0 | 209.1 | 100.0 |
| 1 −1 4 | 2.9379 | 30.40 | 2 | 842.5 | 96.8 | 199.9 | 90.9 |
| 1 −4 3 | 2.9321 | 30.46 | 2 | 199.5 | 5.4 | 56.7 | 7.3 |
| 1 3 0 | 2.9267 | 30.52 | 2 | 143.8 | 2.8 | 41.8 | 4.0 |
| −1 2 3 | 2.9020 | 30.79 | 2 | 176.6 | 4.1 | 51.9 | 6.0 |
| −3 1 3 | 2.9009 | 30.80 | 2 | 172.6 | 4.0 | 41.1 | 3.7 |
| 2 −4 0 | 2.8929 | 30.88 | 2 | 836.8 | 92.3 | 206.9 | 94.6 |
| 1 −4 0 | 2.8782 | 31.05 | 2 | 197.5 | 5.1 | 51.0 | 5.7 |
| 0 4 −3 | 2.8404 | 31.47 | 2 | 227.9 | 6.6 | 56.3 | 6.8 |
| −1 3 2 | 2.8246 | 31.65 | 2 | 213.5 | 5.7 | 49.9 | 5.2 |
| 2 2 −4 | 2.7846 | 32.12 | 2 | 214.5 | 5.6 | 51.7 | 5.5 |
| 1 2 2 | 2.7840 | 32.12 | 2 | 331.3 | 13.3 | 98.7 | 20.0 |
| 2 −4 3 | 2.7705 | 32.29 | 2 | 184.4 | 4.1 | 55.2 | 6.2 |
| 3 1 0 | 2.7590 | 32.42 | 2 | 250.2 | 7.4 | 63.1 | 8.0 |
| −2 1 4 | 2.7313 | 32.76 | 2 | 211.1 | 5.2 | 64.1 | 8.1 |
| 0 2 3 | 2.6732 | 33.50 | 2 | 176.6 | 3.5 | 51.7 | 5.1 |
| 2 3 −2 | 2.6648 | 33.60 | 2 | 156.7 | 2.7 | 50.4 | 4.8 |
| 4 −2 0 | 2.6591 | 33.68 | 2 | 172.3 | 3.2 | 45.7 | 3.9 |
| 2 −3 4 | 2.6417 | 33.91 | 2 | 194.2 | 4.1 | 59.3 | 6.5 |
| 1 3 1 | 2.5872 | 34.64 | 2 | 160.9 | 2.7 | 45.7 | 3.7 |
| −4 2 2 | 2.5292 | 35.46 | 2 | 222.1 | 4.8 | 73.2 | 9.2 |
| 1 3 −5 | 2.4771 | 36.23 | 2 | 232.4 | 5.0 | 63.0 | 6.5 |
| −1 2 4 | 2.3817 | 37.74 | 2 | 217.4 | 4.0 | 59.5 | 5.4 |
| 1 −1 5 | 2.3776 | 37.81 | 2 | 209.5 | 3.7 | 40.4 | 2.5 |
| −3 2 4 | 2.3029 | 39.08 | 2 | 157.8 | 2.0 | 57.1 | 4.7 |
| 1 −5 0 | 2.2760 | 39.56 | 2 | 185.0 | 2.6 | 54.0 | 4.1 |
| 2 3 −5 | 2.2630 | 39.80 | 2 | 172.8 | 2.3 | 58.5 | 4.7 |
| 3 −2 4 | 2.2352 | 40.32 | 2 | 167.2 | 2.1 | 57.6 | 4.5 |
| 2 −2 5 | 2.2252 | 40.51 | 2 | 178.4 | 2.3 | 57.9 | 4.5 |
| 4 1 −4 | 2.1387 | 42.22 | 2 | 210.3 | 2.9 | 59.5 | 4.4 |
| 2 2 −6 | 2.1277 | 42.45 | 2 | 549.0 | 19.8 | 149.2 | 27.5 |
| 2 −1 5 | 2.1026 | 42.98 | 2 | 226.2 | 3.3 | 69.2 | 5.8 |
| 1 5 −2 | 2.1026 | 42.98 | 2 | 651.4 | 27.1 | 176.2 | 37.5 |
| −1 5 1 | 2.0883 | 43.29 | 2 | 247.5 | 3.8 | 78.8 | 7.4 |
| 3 −5 4 | 2.0830 | 43.41 | 2 | 357.0 | 8.0 | 90.0 | 9.6 |
| 2 −5 5 | 2.0546 | 44.04 | 2 | 298.2 | 5.4 | 87.9 | 9.0 |
| −3 4 3 | 2.0431 | 44.30 | 2 | 152.3 | 1.4 | 60.6 | 4.2 |
| −1 3 4 | 2.0403 | 44.36 | 2 | 538.7 | 17.2 | 145.4 | 24.2 |
| 4 0 2 | 2.0361 | 44.46 | 2 | 649.7 | 25.0 | 178.8 | 36.4 |
| 2 3 −6 | 2.0355 | 44.47 | 2 | 248.6 | 3.7 | 66.8 | 5.1 |
| −5 3 2 | 2.0280 | 44.65 | 2 | 667.4 | 26.1 | 181.8 | 37.4 |
| 5 0 −2 | 2.0110 | 45.04 | 2 | 261.4 | 3.9 | 62.0 | 4.3 |
| 2 1 4 | 2.0054 | 45.18 | 2 | 183.5 | 1.9 | 61.3 | 4.2 |
| 0 0 6 | 1.9945 | 45.44 | 2 | 170.2 | 1.6 | 58.1 | 3.7 |
| 3 −6 3 | 1.9857 | 45.65 | 2 | 163.4 | 1.5 | 59.5 | 3.9 |
| 4 1 −5 | 1.9829 | 45.72 | 2 | 183.2 | 1.9 | 67.2 | 4.9 |
| 5 −3 2 | 1.9538 | 46.44 | 2 | 183.7 | 1.8 | 63.1 | 4.2 |
| 5 −1 1 | 1.9524 | 46.47 | 2 | 255.7 | 3.5 | 89.0 | 8.4 |
| −2 1 6 | 1.9346 | 46.93 | 2 | 203.7 | 2.2 | 67.0 | 4.7 |
| 2 0 5 | 1.9303 | 47.04 | 2 | 255.4 | 3.4 | 70.3 | 5.1 |
| 0 6 −2 | 1.9301 | 47.04 | 2 | 243.4 | 3.1 | 64.2 | 4.3 |
| 3 −5 5 | 1.9098 | 47.57 | 2 | 340.0 | 5.9 | 83.2 | 7.0 |
| 3 −6 4 | 1.9019 | 47.79 | 2 | 343.3 | 5.9 | 97.6 | 9.6 |
| 0 2 5 | 1.8928 | 48.03 | 2 | 298.4 | 4.4 | 91.1 | 8.3 |
| 4 −6 2 | 1.8898 | 48.11 | 2 | 222.5 | 2.4 | 62.3 | 3.9 |
| 5 −5 1 | 1.8829 | 48.30 | 2 | 210.0 | 2.2 | 66.1 | 4.3 |
| −4 5 2 | 1.8729 | 48.57 | 2 | 241.0 | 2.8 | 75.2 | 5.5 |
| 2 −5 6 | 1.8587 | 48.97 | 2 | 280.9 | 3.7 | 82.3 | 6.5 |
| 2 5 −2 | 1.8554 | 49.06 | 2 | 270.1 | 3.5 | 77.3 | 5.8 |
| 3 3 1 | 1.8370 | 49.58 | 2 | 201.3 | 1.9 | 71.7 | 4.9 |
| 4 0 3 | 1.8369 | 49.59 | 2 | 303.9 | 4.3 | 72.6 | 5.0 |
| −3 4 4 | 1.8235 | 49.98 | 2 | 314.7 | 4.5 | 85.4 | 6.8 |
| 3 4 −5 | 1.8172 | 50.16 | 2 | 300.6 | 4.1 | 88.4 | 7.3 |
| 2 5 −5 | 1.8145 | 50.24 | 2 | 242.7 | 2.6 | 79.9 | 5.9 |
| 4 1 −6 | 1.8136 | 50.27 | 2 | 305.3 | 4.2 | 81.2 | 6.1 |
| 3 4 −1 | 1.8081 | 50.43 | 2 | 194.1 | 1.7 | 65.3 | 3.9 |
| 1 −4 7 | 1.8079 | 50.44 | 2 | 227.8 | 2.3 | 70.8 | 4.6 |
| −5 4 3 | 1.7825 | 51.21 | 2 | 234.2 | 2.4 | 79.6 | 5.7 |
| 1 0 −7 | 1.7747 | 51.45 | 2 | 311.5 | 4.1 | 88.3 | 6.9 |
| −4 1 6 | 1.7699 | 51.60 | 2 | 255.6 | 2.8 | 79.8 | 5.6 |
| 4 −4 5 | 1.7670 | 51.69 | 2 | 261.6 | 2.9 | 74.0 | 4.8 |
| 4 3 −1 | 1.7664 | 51.71 | 2 | 338.6 | 4.8 | 90.9 | 7.3 |
| 2 −7 4 | 1.7542 | 52.10 | 2 | 264.4 | 2.9 | 86.4 | 6.5 |
| 4 −3 5 | 1.7530 | 52.14 | 2 | 267.5 | 2.9 | 76.5 | 5.1 |
| 0 5 −7 | 1.7514 | 52.18 | 2 | 221.2 | 2.0 | 69.1 | 4.1 |
| −1 6 1 | 1.7502 | 52.22 | 2 | 371.6 | 5.7 | 105.3 | 9.6 |
| 0 6 −6 | 1.7486 | 52.27 | 2 | 354.0 | 5.1 | 99.7 | 8.6 |
| 1 −5 7 | 1.7402 | 52.55 | 2 | 240.9 | 2.3 | 70.0 | 4.2 |
| −6 1 1 | 1.7388 | 52.59 | 2 | 242.5 | 2.4 | 66.9 | 3.8 |
| −6 4 1 | 1.7286 | 52.92 | 2 | 247.7 | 2.4 | 69.8 | 4.1 |
| 5 −6 2 | 1.7229 | 53.12 | 2 | 248.6 | 2.4 | 73.8 | 4.6 |
| 3 4 −6 | 1.7227 | 53.12 | 2 | 247.4 | 2.4 | 81.6 | 5.6 |
| 6 −1 0 | 1.6969 | 53.99 | 2 | 246.2 | 2.3 | 75.9 | 4.7 |
| −4 2 6 | 1.6814 | 54.53 | 2 | 479.1 | 8.5 | 140.6 | 16.0 |
| 2 4 2 | 1.6734 | 54.81 | 2 | 615.2 | 13.9 | 182.1 | 26.6 |
| 3 −7 0 | 1.6661 | 55.08 | 2 | 201.8 | 1.5 | 68.8 | 3.8 |
| 6 −4 2 | 1.6568 | 55.41 | 2 | 450.8 | 7.3 | 131.4 | 13.6 |
| 4 0 4 | 1.6541 | 55.51 | 2 | 262.6 | 2.5 | 86.7 | 5.9 |
| 5 0 −6 | 1.6452 | 55.84 | 2 | 233.4 | 1.9 | 80.6 | 5.1 |
| −4 5 4 | 1.5870 | 58.07 | 2 | 241.9 | 1.9 | 81.4 | 4.9 |
| 6 −4 3 | 1.5770 | 58.48 | 2 | 284.1 | 2.6 | 77.4 | 4.3 |
| 2 1 6 | 1.5388 | 60.08 | 2 | 228.8 | 1.6 | 75.3 | 3.9 |
| 1 1 7 | 1.4844 | 62.52 | 2 | 226.9 | 1.4 | 83.3 | 4.6 |
| 6 2 −4 | 1.4732 | 63.05 | 2 | 379.1 | 3.9 | 121.0 | 9.5 |
| 2 −2 8 | 1.4689 | 63.25 | 2 | 328.1 | 2.9 | 98.0 | 6.2 |
| 4 −8 0 | 1.4465 | 64.35 | 2 | 331.1 | 2.8 | 102.2 | 6.6 |
| 5 −2 6 | 1.3576 | 69.14 | 2 | 239.7 | 1.3 | 82.2 | 3.9 |

### Limits

As a test, six supercells were drawn from the harmonic phonons' own distribution of displacements, with zero-point motion. This is the rms force that the harmonic constants miss in them, as a share of the whole, at the first of 100, 300 and 600 K where it passes 40%. The test's supercell is smaller than the phonons', and has harmonic constants of its own. A large share need not shift an element's mean frequency much.

| T (K) | All atoms of S8 | Li | Na | Cu | Ga | Br |
| --- | --- | --- | --- | --- | --- | --- |
| 100 | 33% | 43% | 27% | 35% | 32% | 32% |
| 300 | 53% | 68% | 51% | 58% | 45% | 51% |

Texture, absorption, anomalous scattering and diffuse scattering are left out. The peaks' angles have no error bar, since the learned potential's relaxed structure is too far from DFT's for their lines to be compared. For these phonons DFT's structure of S8 was relaxed afresh in the learned potential, which changed it by 0.9% in volume and up to 0.72 Å in an atom's place. Only the thermal motion and expansion come from the result, which can differ from the search's structure too. In S8 53% of the rms force at 300 K isn't harmonic, so its values at that temperature and above are rough. For Li in S8 43% of the rms force isn't harmonic at 100 K, so that element's motion is rough from there. No separate long-range electric term is added to the phonons, so the splitting of longitudinal from transverse optical modes is missing at Γ and rough near it.

## Local structure and the atoms' vibrations of polymorph S8

The phonons here are calculated in the learned interatomic potential that was used for the structure search.

Total scattering and X-ray absorption fine structure see distances between atoms, blurred by vibration. Neighbours tend to move together, so the blur is less than their separate motions would give. For two atoms joined by the unit vector d, the mean square relative displacement is σ² = d·U₁·d + d·U₂·d − 2⟨(d·u₁)(d·u₂)⟩, where U is an atom's own mean square displacement and the last term is summed over all the phonons with their phases.

### Polymorph S8

The phonons are the learned potential's, from a supercell of 1800 atoms and a mesh of 8×6×6 wave vectors. Distances are those of its static structure, with no thermal expansion.

#### Near contacts

Each row is a set of contacts that symmetry makes equal, in the first shell of its two elements. Two elements are listed if their shortest distance is within 1.25 times the larger of their nearest-neighbour distances. A shell ends at the widest gap in their distances that begins within 1.35 times the shortest. σ² is in Å². The last column is the share of the two atoms' separate motion at 300 K that their moving together removes.

| Pair | Length (Å) | In the primitive cell | σ² at 20 K | σ² at 100 K | σ² at 200 K | σ² at 300 K | σ² at 450 K | σ² at 600 K | Correlation |
| --- | --- | --- | --- | --- | --- | --- | --- | --- | --- |
| Li–Br | 2.520 | 1 | 0.0102 | 0.0111 | 0.0148 | 0.0197 | 0.0279 | 0.0364 | 68% |
| Li–Br | 2.536 | 1 | 0.0088 | 0.0097 | 0.0127 | 0.0168 | 0.0235 | 0.0305 | 72% |
| Li–Br | 2.565 | 1 | 0.0101 | 0.0116 | 0.0159 | 0.0215 | 0.0306 | 0.0400 | 59% |
| Li–Br | 2.575 | 1 | 0.0093 | 0.0109 | 0.0150 | 0.0202 | 0.0286 | 0.0374 | 59% |
| Li–Br | 2.577 | 1 | 0.0109 | 0.0121 | 0.0166 | 0.0224 | 0.0320 | 0.0418 | 66% |
| Li–Br | 2.587 | 1 | 0.0116 | 0.0131 | 0.0185 | 0.0252 | 0.0361 | 0.0474 | 60% |
| Li–Br | 2.599 | 1 | 0.0132 | 0.0159 | 0.0238 | 0.0332 | 0.0480 | 0.0632 | 64% |
| Li–Br | 2.605 | 1 | 0.0103 | 0.0122 | 0.0171 | 0.0233 | 0.0333 | 0.0436 | 58% |
| Li–Br | 2.614 | 1 | 0.0102 | 0.0117 | 0.0161 | 0.0217 | 0.0309 | 0.0404 | 57% |
| Li–Br | 2.626 | 1 | 0.0104 | 0.0125 | 0.0178 | 0.0243 | 0.0348 | 0.0456 | 62% |
| Li–Br | 2.626 | 1 | 0.0136 | 0.0166 | 0.0252 | 0.0353 | 0.0513 | 0.0675 | 63% |
| Li–Br | 2.632 | 1 | 0.0117 | 0.0134 | 0.0192 | 0.0263 | 0.0378 | 0.0496 | 63% |
| Li–Br | 2.644 | 1 | 0.0132 | 0.0157 | 0.0234 | 0.0326 | 0.0472 | 0.0622 | 53% |
| Li–Br | 2.649 | 1 | 0.0111 | 0.0143 | 0.0214 | 0.0296 | 0.0427 | 0.0562 | 53% |
| Li–Br | 2.651 | 1 | 0.0145 | 0.0186 | 0.0290 | 0.0410 | 0.0598 | 0.0789 | 57% |
| Li–Br | 2.652 | 1 | 0.0115 | 0.0137 | 0.0199 | 0.0274 | 0.0394 | 0.0517 | 55% |
| Li–Br | 2.659 | 1 | 0.0155 | 0.0198 | 0.0312 | 0.0443 | 0.0647 | 0.0855 | 51% |
| Li–Br | 2.668 | 1 | 0.0128 | 0.0152 | 0.0225 | 0.0313 | 0.0452 | 0.0595 | 46% |
| Li–Br | 2.668 | 1 | 0.0149 | 0.0189 | 0.0296 | 0.0419 | 0.0611 | 0.0806 | 49% |
| Li–Br | 2.675 | 1 | 0.0121 | 0.0152 | 0.0227 | 0.0316 | 0.0457 | 0.0601 | 41% |
| Li–Br | 2.680 | 1 | 0.0139 | 0.0168 | 0.0256 | 0.0358 | 0.0520 | 0.0685 | 58% |
| Li–Br | 2.693 | 1 | 0.0166 | 0.0228 | 0.0373 | 0.0534 | 0.0784 | 0.1038 | 61% |
| Li–Br | 2.695 | 1 | 0.0122 | 0.0162 | 0.0250 | 0.0351 | 0.0510 | 0.0672 | 33% |
| Li–Br | 2.701 | 1 | 0.0156 | 0.0202 | 0.0321 | 0.0457 | 0.0668 | 0.0882 | 43% |
| Li–Br | 2.704 | 1 | 0.0136 | 0.0171 | 0.0263 | 0.0370 | 0.0538 | 0.0709 | 41% |
| Li–Br | 2.719 | 1 | 0.0132 | 0.0168 | 0.0257 | 0.0361 | 0.0524 | 0.0691 | 39% |
| Li–Br | 2.722 | 1 | 0.0138 | 0.0179 | 0.0279 | 0.0393 | 0.0573 | 0.0756 | 46% |
| Li–Br | 2.731 | 1 | 0.0135 | 0.0179 | 0.0278 | 0.0393 | 0.0572 | 0.0754 | 43% |
| Li–Br | 2.791 | 1 | 0.0149 | 0.0238 | 0.0397 | 0.0571 | 0.0839 | 0.1111 | 29% |
| Li–Br | 2.802 | 1 | 0.0158 | 0.0255 | 0.0429 | 0.0619 | 0.0912 | 0.1207 | 27% |
| Li–Br | 2.832 | 1 | 0.0149 | 0.0231 | 0.0385 | 0.0552 | 0.0811 | 0.1074 | 14% |
| Li–Br | 2.862 | 1 | 0.0169 | 0.0274 | 0.0465 | 0.0672 | 0.0991 | 0.1313 | 14% |
| Li–Br | 2.980 | 1 | 0.0199 | 0.0363 | 0.0642 | 0.0938 | 0.1390 | 0.1845 | 4% |
| Li–Br | 3.027 | 1 | 0.0168 | 0.0272 | 0.0463 | 0.0670 | 0.0988 | 0.1309 | 5% |
| Li–Br | 3.176 | 1 | 0.0206 | 0.0385 | 0.0685 | 0.1002 | 0.1486 | 0.1974 | −9% |
| Li–Br | 3.232 | 1 | 0.0258 | 0.0573 | 0.1061 | 0.1566 | 0.2331 | 0.3100 | −21% |
| Li–Br | 3.243 | 1 | 0.0236 | 0.0529 | 0.0975 | 0.1437 | 0.2138 | 0.2843 | −25% |
| Na–Cu | 3.345 | 1 | 0.0092 | 0.0190 | 0.0347 | 0.0511 | 0.0760 | 0.1011 | 35% |
| Na–Cu | 3.507 | 1 | 0.0089 | 0.0171 | 0.0309 | 0.0454 | 0.0674 | 0.0896 | 29% |
| Na–Cu | 3.639 | 1 | 0.0084 | 0.0150 | 0.0267 | 0.0392 | 0.0581 | 0.0771 | 33% |
| Na–Cu | 3.745 | 1 | 0.0125 | 0.0319 | 0.0605 | 0.0898 | 0.1340 | 0.1784 | 7% |
| Na–Cu | 3.753 | 1 | 0.0177 | 0.0510 | 0.0985 | 0.1467 | 0.2194 | 0.2923 | 42% |
| Na–Cu | 3.806 | 1 | 0.0116 | 0.0248 | 0.0463 | 0.0685 | 0.1020 | 0.1357 | 23% |
| Na–Cu | 3.811 | 1 | 0.0119 | 0.0293 | 0.0553 | 0.0820 | 0.1223 | 0.1627 | 39% |
| Na–Cu | 3.900 | 1 | 0.0104 | 0.0214 | 0.0395 | 0.0583 | 0.0867 | 0.1153 | 15% |
| Na–Cu | 3.901 | 1 | 0.0100 | 0.0208 | 0.0383 | 0.0565 | 0.0841 | 0.1118 | 20% |
| Na–Cu | 4.066 | 1 | 0.0155 | 0.0454 | 0.0875 | 0.1302 | 0.1947 | 0.2593 | 23% |
| Na–Cu | 4.106 | 1 | 0.0109 | 0.0269 | 0.0507 | 0.0750 | 0.1119 | 0.1489 | 18% |
| Na–Br | 2.808 | 1 | 0.0052 | 0.0066 | 0.0102 | 0.0144 | 0.0210 | 0.0277 | 70% |
| Na–Br | 2.817 | 1 | 0.0053 | 0.0069 | 0.0108 | 0.0152 | 0.0222 | 0.0294 | 67% |
| Na–Br | 2.836 | 1 | 0.0054 | 0.0070 | 0.0110 | 0.0156 | 0.0228 | 0.0301 | 67% |
| Na–Br | 2.840 | 1 | 0.0056 | 0.0074 | 0.0119 | 0.0169 | 0.0248 | 0.0328 | 69% |
| Na–Br | 2.842 | 1 | 0.0056 | 0.0073 | 0.0115 | 0.0164 | 0.0240 | 0.0317 | 70% |
| Na–Br | 2.856 | 1 | 0.0058 | 0.0076 | 0.0122 | 0.0173 | 0.0254 | 0.0335 | 63% |
| Na–Br | 2.858 | 1 | 0.0056 | 0.0074 | 0.0117 | 0.0167 | 0.0244 | 0.0322 | 62% |
| Na–Br | 2.865 | 1 | 0.0058 | 0.0081 | 0.0132 | 0.0189 | 0.0277 | 0.0367 | 66% |
| Na–Br | 2.881 | 1 | 0.0061 | 0.0082 | 0.0134 | 0.0192 | 0.0282 | 0.0373 | 66% |
| Na–Br | 2.881 | 1 | 0.0063 | 0.0089 | 0.0148 | 0.0213 | 0.0313 | 0.0414 | 71% |
| Na–Br | 2.884 | 1 | 0.0066 | 0.0095 | 0.0159 | 0.0230 | 0.0339 | 0.0449 | 75% |
| Na–Br | 2.889 | 1 | 0.0063 | 0.0086 | 0.0140 | 0.0201 | 0.0296 | 0.0392 | 59% |
| Na–Br | 2.889 | 1 | 0.0061 | 0.0083 | 0.0137 | 0.0196 | 0.0288 | 0.0381 | 61% |
| Na–Br | 2.892 | 1 | 0.0065 | 0.0092 | 0.0154 | 0.0221 | 0.0326 | 0.0431 | 79% |
| Na–Br | 2.893 | 1 | 0.0061 | 0.0086 | 0.0142 | 0.0204 | 0.0300 | 0.0397 | 58% |
| Na–Br | 2.893 | 1 | 0.0062 | 0.0084 | 0.0138 | 0.0198 | 0.0290 | 0.0384 | 63% |
| Na–Br | 2.894 | 1 | 0.0061 | 0.0083 | 0.0136 | 0.0195 | 0.0287 | 0.0380 | 60% |
| Na–Br | 2.896 | 1 | 0.0063 | 0.0086 | 0.0142 | 0.0203 | 0.0299 | 0.0395 | 61% |
| Na–Br | 2.903 | 1 | 0.0067 | 0.0093 | 0.0154 | 0.0222 | 0.0327 | 0.0433 | 74% |
| Na–Br | 2.905 | 1 | 0.0061 | 0.0088 | 0.0145 | 0.0209 | 0.0307 | 0.0406 | 59% |
| Na–Br | 2.908 | 1 | 0.0066 | 0.0092 | 0.0154 | 0.0221 | 0.0326 | 0.0431 | 58% |
| Na–Br | 2.918 | 1 | 0.0070 | 0.0098 | 0.0166 | 0.0239 | 0.0352 | 0.0467 | 56% |
| Na–Br | 2.922 | 1 | 0.0064 | 0.0092 | 0.0154 | 0.0221 | 0.0326 | 0.0432 | 60% |
| Na–Br | 2.923 | 1 | 0.0068 | 0.0098 | 0.0165 | 0.0239 | 0.0352 | 0.0466 | 65% |
| Na–Br | 2.924 | 1 | 0.0074 | 0.0112 | 0.0193 | 0.0280 | 0.0413 | 0.0548 | 65% |
| Na–Br | 2.933 | 1 | 0.0065 | 0.0094 | 0.0156 | 0.0226 | 0.0332 | 0.0440 | 53% |
| Na–Br | 2.947 | 1 | 0.0072 | 0.0111 | 0.0192 | 0.0278 | 0.0411 | 0.0545 | 67% |
| Na–Br | 2.972 | 1 | 0.0075 | 0.0113 | 0.0195 | 0.0283 | 0.0419 | 0.0556 | 52% |
| Na–Br | 2.973 | 1 | 0.0072 | 0.0113 | 0.0195 | 0.0284 | 0.0420 | 0.0557 | 58% |
| Na–Br | 2.974 | 1 | 0.0074 | 0.0110 | 0.0189 | 0.0275 | 0.0406 | 0.0538 | 55% |
| Na–Br | 2.974 | 1 | 0.0069 | 0.0102 | 0.0174 | 0.0251 | 0.0371 | 0.0491 | 54% |
| Na–Br | 2.976 | 1 | 0.0077 | 0.0118 | 0.0204 | 0.0296 | 0.0438 | 0.0581 | 50% |
| Na–Br | 2.980 | 1 | 0.0076 | 0.0115 | 0.0199 | 0.0289 | 0.0427 | 0.0567 | 47% |
| Na–Br | 2.981 | 1 | 0.0077 | 0.0116 | 0.0201 | 0.0292 | 0.0432 | 0.0573 | 54% |
| Na–Br | 2.982 | 1 | 0.0073 | 0.0117 | 0.0203 | 0.0295 | 0.0437 | 0.0579 | 46% |
| Na–Br | 2.984 | 1 | 0.0077 | 0.0117 | 0.0203 | 0.0295 | 0.0437 | 0.0580 | 48% |
| Na–Br | 3.003 | 1 | 0.0080 | 0.0127 | 0.0223 | 0.0326 | 0.0482 | 0.0640 | 63% |
| Na–Br | 3.004 | 1 | 0.0085 | 0.0138 | 0.0244 | 0.0356 | 0.0528 | 0.0701 | 59% |
| Na–Br | 3.021 | 1 | 0.0086 | 0.0140 | 0.0247 | 0.0361 | 0.0536 | 0.0711 | 42% |
| Na–Br | 3.022 | 1 | 0.0081 | 0.0134 | 0.0236 | 0.0345 | 0.0511 | 0.0678 | 46% |
| Na–Br | 3.033 | 1 | 0.0096 | 0.0165 | 0.0298 | 0.0438 | 0.0651 | 0.0865 | 41% |
| Na–Br | 3.062 | 1 | 0.0090 | 0.0158 | 0.0284 | 0.0417 | 0.0620 | 0.0823 | 34% |
| Na–Br | 3.071 | 1 | 0.0088 | 0.0163 | 0.0295 | 0.0434 | 0.0644 | 0.0856 | 40% |
| Na–Br | 3.078 | 1 | 0.0091 | 0.0166 | 0.0300 | 0.0441 | 0.0656 | 0.0871 | 45% |
| Na–Br | 3.143 | 1 | 0.0094 | 0.0166 | 0.0300 | 0.0441 | 0.0656 | 0.0871 | 33% |
| Na–Br | 3.218 | 1 | 0.0148 | 0.0396 | 0.0760 | 0.1130 | 0.1689 | 0.2249 | 17% |
| Na–Br | 3.245 | 1 | 0.0149 | 0.0385 | 0.0737 | 0.1096 | 0.1637 | 0.2180 | 6% |
| Na–Br | 3.467 | 1 | 0.0182 | 0.0541 | 0.1050 | 0.1566 | 0.2342 | 0.3120 | −13% |
| Cu–Cu | 2.504 | 1 | 0.0034 | 0.0045 | 0.0074 | 0.0106 | 0.0155 | 0.0205 | 74% |
| Ga–Cu | 2.356 | 1 | 0.0026 | 0.0032 | 0.0049 | 0.0069 | 0.0100 | 0.0132 | 84% |
| Ga–Cu | 2.397 | 1 | 0.0025 | 0.0031 | 0.0047 | 0.0065 | 0.0095 | 0.0125 | 82% |
| Ga–Cu | 2.426 | 1 | 0.0027 | 0.0034 | 0.0052 | 0.0074 | 0.0108 | 0.0142 | 77% |
| Ga–Cu | 2.446 | 1 | 0.0031 | 0.0045 | 0.0074 | 0.0106 | 0.0155 | 0.0205 | 78% |
| Ga–Cu | 2.472 | 1 | 0.0032 | 0.0044 | 0.0072 | 0.0103 | 0.0151 | 0.0199 | 77% |
| Ga–Cu | 2.550 | 1 | 0.0047 | 0.0089 | 0.0161 | 0.0236 | 0.0351 | 0.0466 | 66% |
| Cu–Br | 2.287 | 1 | 0.0020 | 0.0024 | 0.0034 | 0.0047 | 0.0067 | 0.0088 | 91% |
| Cu–Br | 2.287 | 1 | 0.0020 | 0.0023 | 0.0033 | 0.0046 | 0.0066 | 0.0086 | 92% |
| Cu–Br | 2.390 | 1 | 0.0028 | 0.0036 | 0.0057 | 0.0082 | 0.0119 | 0.0157 | 88% |
| Cu–Br | 2.392 | 1 | 0.0028 | 0.0037 | 0.0059 | 0.0084 | 0.0123 | 0.0163 | 92% |
| Cu–Br | 2.396 | 1 | 0.0027 | 0.0036 | 0.0056 | 0.0080 | 0.0116 | 0.0154 | 85% |
| Cu–Br | 2.406 | 1 | 0.0028 | 0.0037 | 0.0058 | 0.0082 | 0.0121 | 0.0159 | 84% |
| Cu–Br | 2.410 | 1 | 0.0030 | 0.0041 | 0.0067 | 0.0095 | 0.0140 | 0.0185 | 86% |
| Cu–Br | 2.421 | 1 | 0.0026 | 0.0033 | 0.0050 | 0.0071 | 0.0103 | 0.0136 | 83% |
| Cu–Br | 2.439 | 1 | 0.0033 | 0.0045 | 0.0075 | 0.0108 | 0.0160 | 0.0211 | 80% |
| Cu–Br | 2.453 | 1 | 0.0031 | 0.0041 | 0.0066 | 0.0095 | 0.0140 | 0.0185 | 81% |
| Cu–Br | 2.454 | 1 | 0.0030 | 0.0040 | 0.0064 | 0.0092 | 0.0135 | 0.0179 | 78% |
| Cu–Br | 2.460 | 1 | 0.0032 | 0.0043 | 0.0070 | 0.0101 | 0.0148 | 0.0196 | 80% |
| Cu–Br | 2.460 | 1 | 0.0032 | 0.0042 | 0.0069 | 0.0099 | 0.0145 | 0.0192 | 79% |
| Cu–Br | 2.464 | 1 | 0.0036 | 0.0052 | 0.0089 | 0.0129 | 0.0190 | 0.0251 | 77% |
| Cu–Br | 2.468 | 1 | 0.0035 | 0.0052 | 0.0087 | 0.0127 | 0.0187 | 0.0247 | 75% |
| Cu–Br | 2.479 | 1 | 0.0037 | 0.0058 | 0.0100 | 0.0145 | 0.0215 | 0.0285 | 76% |
| Cu–Br | 2.488 | 1 | 0.0038 | 0.0057 | 0.0099 | 0.0144 | 0.0213 | 0.0282 | 77% |
| Cu–Br | 2.493 | 1 | 0.0037 | 0.0056 | 0.0097 | 0.0140 | 0.0208 | 0.0275 | 75% |
| Cu–Br | 2.502 | 1 | 0.0039 | 0.0061 | 0.0105 | 0.0153 | 0.0226 | 0.0300 | 72% |
| Cu–Br | 2.521 | 1 | 0.0040 | 0.0066 | 0.0116 | 0.0169 | 0.0251 | 0.0333 | 75% |
| Cu–Br | 2.540 | 1 | 0.0047 | 0.0085 | 0.0154 | 0.0226 | 0.0336 | 0.0447 | 65% |
| Cu–Br | 2.556 | 1 | 0.0047 | 0.0086 | 0.0156 | 0.0229 | 0.0341 | 0.0453 | 63% |
| Cu–Br | 2.590 | 1 | 0.0057 | 0.0120 | 0.0224 | 0.0332 | 0.0495 | 0.0658 | 55% |
| Ga–Br | 2.515 | 1 | 0.0026 | 0.0033 | 0.0051 | 0.0072 | 0.0106 | 0.0140 | 78% |
| Ga–Br | 2.530 | 1 | 0.0027 | 0.0035 | 0.0055 | 0.0078 | 0.0114 | 0.0151 | 82% |
| Ga–Br | 2.552 | 1 | 0.0029 | 0.0041 | 0.0068 | 0.0097 | 0.0143 | 0.0190 | 77% |
| Ga–Br | 2.589 | 1 | 0.0032 | 0.0045 | 0.0075 | 0.0108 | 0.0160 | 0.0212 | 72% |
| Ga–Br | 2.623 | 1 | 0.0033 | 0.0048 | 0.0081 | 0.0117 | 0.0173 | 0.0229 | 77% |
| Ga–Br | 2.633 | 1 | 0.0034 | 0.0054 | 0.0093 | 0.0136 | 0.0201 | 0.0266 | 69% |
| Ga–Br | 2.653 | 1 | 0.0036 | 0.0055 | 0.0096 | 0.0140 | 0.0206 | 0.0274 | 69% |
| Ga–Br | 2.687 | 1 | 0.0046 | 0.0090 | 0.0164 | 0.0242 | 0.0360 | 0.0478 | 49% |
| Ga–Br | 2.711 | 1 | 0.0041 | 0.0072 | 0.0129 | 0.0190 | 0.0281 | 0.0374 | 56% |
| Ga–Br | 2.721 | 1 | 0.0039 | 0.0065 | 0.0114 | 0.0167 | 0.0247 | 0.0328 | 72% |
| Ga–Br | 2.736 | 1 | 0.0044 | 0.0080 | 0.0144 | 0.0212 | 0.0315 | 0.0419 | 60% |
| Ga–Br | 2.796 | 1 | 0.0050 | 0.0098 | 0.0181 | 0.0268 | 0.0399 | 0.0530 | 49% |
| Ga–Br | 2.846 | 1 | 0.0062 | 0.0154 | 0.0292 | 0.0433 | 0.0646 | 0.0861 | 45% |
| Ga–Br | 2.849 | 1 | 0.0053 | 0.0109 | 0.0203 | 0.0300 | 0.0447 | 0.0594 | 49% |
| Ga–Br | 2.864 | 1 | 0.0044 | 0.0076 | 0.0137 | 0.0201 | 0.0298 | 0.0396 | 68% |
| Ga–Br | 2.890 | 1 | 0.0056 | 0.0118 | 0.0219 | 0.0325 | 0.0484 | 0.0644 | 44% |
| Ga–Br | 2.984 | 1 | 0.0053 | 0.0103 | 0.0191 | 0.0282 | 0.0420 | 0.0558 | 50% |
| Ga–Br | 2.986 | 1 | 0.0055 | 0.0109 | 0.0203 | 0.0300 | 0.0447 | 0.0595 | 55% |
| Ga–Br | 3.018 | 1 | 0.0058 | 0.0121 | 0.0227 | 0.0335 | 0.0500 | 0.0665 | 55% |
| Ga–Br | 3.095 | 1 | 0.0060 | 0.0127 | 0.0238 | 0.0352 | 0.0526 | 0.0699 | 48% |
| Ga–Br | 3.111 | 1 | 0.0060 | 0.0128 | 0.0240 | 0.0355 | 0.0529 | 0.0704 | 46% |
| Ga–Br | 3.160 | 1 | 0.0056 | 0.0119 | 0.0223 | 0.0330 | 0.0492 | 0.0654 | 57% |
| Ga–Br | 3.183 | 1 | 0.0058 | 0.0120 | 0.0224 | 0.0332 | 0.0494 | 0.0658 | 42% |
| Ga–Br | 3.209 | 1 | 0.0071 | 0.0174 | 0.0332 | 0.0493 | 0.0737 | 0.0981 | 34% |
| Ga–Br | 3.230 | 1 | 0.0070 | 0.0171 | 0.0327 | 0.0486 | 0.0725 | 0.0966 | 18% |
| Ga–Br | 3.255 | 1 | 0.0057 | 0.0124 | 0.0232 | 0.0344 | 0.0513 | 0.0683 | 40% |
| Ga–Br | 3.316 | 1 | 0.0053 | 0.0107 | 0.0199 | 0.0294 | 0.0438 | 0.0582 | 37% |
| Ga–Br | 3.328 | 1 | 0.0067 | 0.0161 | 0.0307 | 0.0456 | 0.0681 | 0.0907 | 19% |
| Ga–Br | 3.355 | 1 | 0.0069 | 0.0163 | 0.0310 | 0.0461 | 0.0689 | 0.0917 | 31% |
| Ga–Br | 3.361 | 1 | 0.0069 | 0.0165 | 0.0313 | 0.0466 | 0.0695 | 0.0926 | 22% |

Where a shell is narrow, a measurement sees its thermal σ² and the static variance of its lengths added together. By kind, and split at any gap of over 0.2 Å, these are:

| Pair | Contacts in the primitive cell | Mean length (Å) | Static variance (Å²) | Thermal σ² at 20 K (Å²) | At 300 K | Range of lengths (Å) | Range of σ² at 300 K |
| --- | --- | --- | --- | --- | --- | --- | --- |
| Li–Br | 37 | 2.728 | 0.0326 | 0.0140 | 0.0458 | 2.520 to 3.243 | 0.0168 to 0.1566 |
| Na–Cu | 11 | 3.780 | 0.0458 | 0.0115 | 0.0766 | 3.345 to 4.106 | 0.0392 to 0.1467 |
| Na–Br from 2.81 Å | 47 | 2.949 | 0.0088 | 0.0073 | 0.0295 | 2.808 to 3.245 | 0.0144 to 0.1130 |
| Na–Br from 3.47 Å | 1 | 3.467 | 0.0000 | 0.0182 | 0.1566 | 3.467 to 3.467 | 0.1566 to 0.1566 |
| Cu–Cu | 1 | 2.504 | 0.0000 | 0.0034 | 0.0106 | 2.504 to 2.504 | 0.0106 to 0.0106 |
| Ga–Cu | 6 | 2.441 | 0.0037 | 0.0031 | 0.0109 | 2.356 to 2.550 | 0.0065 to 0.0236 |
| Cu–Br | 23 | 2.450 | 0.0052 | 0.0034 | 0.0125 | 2.287 to 2.590 | 0.0046 to 0.0332 |
| Ga–Br | 30 | 2.926 | 0.0738 | 0.0050 | 0.0279 | 2.515 to 3.361 | 0.0072 to 0.0493 |

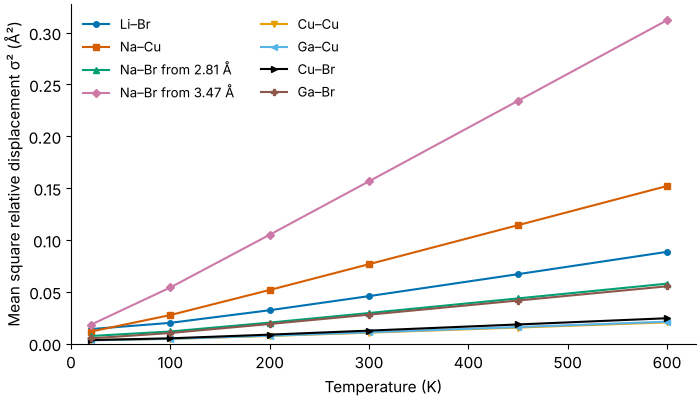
The mean σ² of each kind of near contact in S8. A stiff bond has a small value that rises slowly.

#### Pair distribution

Every pair within 13.5 Å adds a Gaussian of variance σ² at its distance. With ρᵢⱼ(r) the pairs of two elements per Å and per atom, each counted from both of its atoms, ρ the atoms per Å³ and w an element's weight, G(r) = Σ wᵢ·wⱼ·ρᵢⱼ(r)/(⟨w⟩²·r) − 4πr·ρ. Here ρ = 1/24.687. For X-rays w is taken as the atomic number, and for neutrons it is the natural element's scattering length in pymatgen's table. That length is negative for Li, whose pairs with the other elements give negative peaks. At 300 K, in 1/Å²:

| r (Å) | X-rays | neutrons |
| --- | --- | --- |
| 1.20 | −0.61 | −0.61 |
| 1.30 | −0.66 | −0.66 |
| 1.40 | −0.71 | −0.71 |
| 1.50 | −0.76 | −0.76 |
| 1.60 | −0.81 | −0.81 |
| 1.70 | −0.86 | −0.86 |
| 1.80 | −0.91 | −0.91 |
| 1.90 | −0.96 | −0.96 |
| 2.00 | −1.01 | −1.01 |
| 2.10 | −1.04 | −1.04 |
| 2.20 | −0.85 | −0.81 |
| 2.30 | −0.07 | 0.11 |
| 2.40 | 0.80 | 1.08 |
| 2.50 | 0.91 | 0.98 |
| 2.60 | 0.35 | 0.16 |
| 2.70 | −0.03 | −0.22 |
| 2.80 | −0.10 | −0.10 |
| 2.90 | −0.17 | 0.00 |
| 3.00 | −0.37 | −0.18 |
| 3.10 | −0.63 | −0.49 |
| 3.20 | −0.83 | −0.73 |
| 3.30 | −0.91 | −0.83 |
| 3.40 | −0.81 | −0.74 |
| 3.50 | −0.40 | −0.36 |
| 3.60 | 0.37 | 0.36 |
| 3.70 | 1.29 | 1.21 |
| 3.80 | 1.99 | 1.86 |
| 3.90 | 2.28 | 2.13 |
| 4.00 | 2.15 | 2.01 |
| 4.10 | 1.69 | 1.58 |
| 4.20 | 1.04 | 0.97 |
| 4.30 | 0.41 | 0.39 |
| 4.40 | −0.06 | −0.06 |
| 4.50 | −0.34 | −0.31 |
| 4.60 | −0.50 | −0.45 |
| 4.70 | −0.59 | −0.53 |
| 4.80 | −0.62 | −0.55 |
| 4.90 | −0.66 | −0.60 |
| 5.00 | −0.73 | −0.68 |
| 5.10 | −0.82 | −0.78 |
| 5.20 | −0.92 | −0.87 |
| 5.30 | −0.99 | −0.94 |
| 5.40 | −1.03 | −0.96 |
| 5.50 | −0.99 | −0.93 |
| 5.60 | −0.86 | −0.82 |
| 5.70 | −0.67 | −0.63 |
| 5.80 | −0.43 | −0.41 |
| 5.90 | −0.17 | −0.17 |
| 6.00 | 0.09 | 0.08 |
| 6.10 | 0.32 | 0.32 |
| 6.20 | 0.51 | 0.53 |
| 6.30 | 0.66 | 0.69 |
| 6.40 | 0.79 | 0.82 |
| 6.50 | 0.89 | 0.92 |
| 6.60 | 0.98 | 0.98 |
| 6.70 | 1.04 | 1.00 |
| 6.80 | 1.04 | 0.97 |
| 6.90 | 0.99 | 0.89 |
| 7.00 | 0.88 | 0.74 |
| 7.10 | 0.69 | 0.53 |
| 7.20 | 0.42 | 0.25 |
| 7.30 | 0.08 | −0.08 |
| 7.40 | −0.26 | −0.40 |
| 7.50 | −0.57 | −0.68 |
| 7.60 | −0.80 | −0.87 |
| 7.70 | −0.93 | −0.97 |
| 7.80 | −1.00 | −1.02 |
| 7.90 | −1.01 | −1.02 |
| 8.00 | −0.97 | −0.98 |

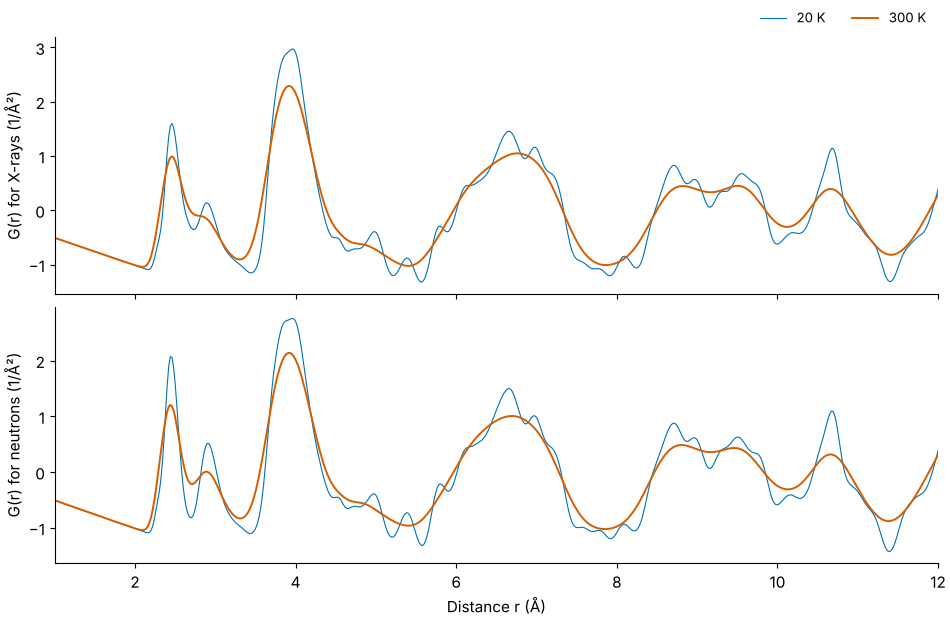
The reduced pair distribution function of S8 at 20 and 300 K, weighted for X-rays and for neutrons. The peaks' widths come from harmonic vibration alone, with no instrument's blur.

#### Kinetic energies and isotopes

An atom's kinetic energy K is half of its share of every mode's energy, and its mean force constant is its mass times its mean square angular frequency. K exceeds the classical 3kT/2 by an amount that, when hot, goes as the force constant over the mass, so among one element's sites the stiffest draws the heavy isotopes most. Modes too soft to count elsewhere are given their classical energy here. For a nominal isotope one unit heavier than the element's mean mass m, whether or not it has one, ln β = (K/kT − 3/2)/(m + 1), to first order in the mass. For the first site below at 300 K that is (42.275/25.852 − 1.5)/(6.94 + 1) = 17.04×10⁻³. Between two phases at equilibrium the difference of their 1000 ln β is the vibrational part of the fractionation, per thousand. In the heaviest elements the nucleus's size matters more.

| Element | Atoms | Nearest neighbour (Å) | K at 20 K (meV) | K at 300 K | K at 600 K | Force constant (N/m) | 1000 ln β at 300 K | At 600 K |
| --- | --- | --- | --- | --- | --- | --- | --- | --- |
| Li | 1 | 2.644 | 19.921 | 42.275 | 79.331 | 20 | 17.04 | 4.32 |
| Li | 1 | 2.520 | 22.411 | 43.289 | 79.858 | 26 | 21.97 | 5.61 |
| Li | 1 | 2.577 | 21.143 | 42.777 | 79.592 | 23 | 19.48 | 4.96 |
| Li | 1 | 2.605 | 20.103 | 42.558 | 79.484 | 21 | 18.42 | 4.70 |
| Li | 1 | 2.614 | 20.222 | 42.489 | 79.445 | 21 | 18.08 | 4.60 |
| Li | 1 | 2.536 | 23.221 | 43.657 | 80.053 | 28 | 23.77 | 6.08 |
| Li | 1 | 2.632 | 19.956 | 42.324 | 79.358 | 20 | 17.27 | 4.39 |
| Na | 1 | 2.856 | 12.367 | 40.270 | 78.308 | 27 | 2.41 | 0.61 |
| Na | 1 | 2.808 | 14.098 | 40.651 | 78.502 | 35 | 3.02 | 0.76 |
| Na | 1 | 2.840 | 14.307 | 40.653 | 78.502 | 35 | 3.02 | 0.76 |
| Na | 1 | 2.908 | 12.435 | 40.199 | 78.271 | 26 | 2.29 | 0.58 |
| Na | 1 | 2.858 | 14.181 | 40.635 | 78.493 | 34 | 2.99 | 0.76 |
| Na | 1 | 2.842 | 11.717 | 40.107 | 78.226 | 24 | 2.14 | 0.54 |
| Na | 1 | 2.881 | 11.808 | 40.182 | 78.264 | 26 | 2.26 | 0.57 |
| Na | 1 | 2.817 | 14.774 | 40.788 | 78.571 | 37 | 3.24 | 0.82 |
| Cu | 1 | 2.396 | 8.757 | 39.690 | 78.016 | 47 | 0.55 | 0.14 |
| Cu | 1 | 2.287 | 9.355 | 40.284 | 78.326 | 78 | 0.90 | 0.23 |
| Cu | 1 | 2.446 | 10.990 | 40.034 | 78.189 | 64 | 0.75 | 0.19 |
| Cu | 1 | 2.356 | 10.251 | 39.914 | 78.129 | 58 | 0.68 | 0.17 |
| Cu | 1 | 2.439 | 8.602 | 39.563 | 77.951 | 40 | 0.47 | 0.12 |
| Cu | 1 | 2.397 | 12.074 | 40.359 | 78.355 | 81 | 0.95 | 0.24 |
| Cu | 1 | 2.468 | 8.736 | 39.566 | 77.952 | 40 | 0.47 | 0.12 |
| Cu | 1 | 2.390 | 8.978 | 39.797 | 78.070 | 52 | 0.61 | 0.15 |
| Ga | 1 | 2.356 | 11.368 | 40.273 | 78.313 | 84 | 0.82 | 0.21 |
| Ga | 1 | 2.984 | 6.587 | 39.201 | 77.768 | 23 | 0.23 | 0.06 |
| Ga | 1 | 2.550 | 9.083 | 39.648 | 77.994 | 49 | 0.48 | 0.12 |
| Ga | 1 | 2.864 | 6.836 | 39.235 | 77.785 | 25 | 0.25 | 0.06 |
| Ga | 1 | 2.397 | 11.120 | 40.181 | 78.266 | 79 | 0.77 | 0.19 |
| Ga | 1 | 2.446 | 10.216 | 39.936 | 78.141 | 65 | 0.63 | 0.16 |
| Ga | 1 | 2.426 | 12.574 | 40.446 | 78.400 | 94 | 0.91 | 0.23 |
| Br | 1 | 2.701 | 8.116 | 39.395 | 77.866 | 39 | 0.30 | 0.07 |
| Br | 1 | 2.556 | 8.794 | 39.587 | 77.963 | 52 | 0.39 | 0.10 |
| Br | 1 | 2.599 | 8.260 | 39.463 | 77.900 | 44 | 0.33 | 0.08 |
| Br | 1 | 2.390 | 9.010 | 39.638 | 77.989 | 55 | 0.41 | 0.10 |
| Br | 1 | 2.464 | 8.035 | 39.443 | 77.890 | 42 | 0.32 | 0.08 |
| Br | 1 | 2.406 | 8.993 | 39.623 | 77.981 | 54 | 0.40 | 0.10 |
| Br | 1 | 2.453 | 8.688 | 39.535 | 77.937 | 48 | 0.36 | 0.09 |
| Br | 1 | 2.540 | 8.505 | 39.513 | 77.926 | 47 | 0.35 | 0.09 |
| Br | 1 | 2.439 | 8.464 | 39.522 | 77.930 | 47 | 0.36 | 0.09 |
| Br | 1 | 2.587 | 8.154 | 39.436 | 77.887 | 42 | 0.31 | 0.08 |
| Br | 1 | 2.552 | 8.178 | 39.481 | 77.910 | 45 | 0.34 | 0.08 |
| Br | 1 | 2.520 | 8.389 | 39.509 | 77.924 | 47 | 0.35 | 0.09 |
| Br | 1 | 2.454 | 9.434 | 39.727 | 78.034 | 61 | 0.45 | 0.11 |
| Br | 1 | 2.502 | 8.329 | 39.504 | 77.921 | 46 | 0.35 | 0.09 |
| Br | 1 | 2.565 | 8.573 | 39.540 | 77.940 | 49 | 0.36 | 0.09 |
| Br | 1 | 2.287 | 10.119 | 39.971 | 78.159 | 77 | 0.57 | 0.14 |
| Br | 1 | 2.460 | 10.128 | 39.815 | 78.078 | 66 | 0.50 | 0.12 |
| Br | 1 | 2.488 | 9.132 | 39.640 | 77.990 | 55 | 0.41 | 0.10 |
| Br | 1 | 2.644 | 8.284 | 39.447 | 77.892 | 43 | 0.32 | 0.08 |
| Br | 1 | 2.396 | 9.978 | 39.829 | 78.085 | 67 | 0.50 | 0.13 |
| Br | 1 | 2.659 | 8.570 | 39.513 | 77.926 | 47 | 0.35 | 0.09 |
| Br | 1 | 2.668 | 7.760 | 39.369 | 77.853 | 38 | 0.28 | 0.07 |
| Br | 1 | 2.575 | 8.242 | 39.462 | 77.900 | 44 | 0.33 | 0.08 |
| Br | 1 | 2.287 | 9.207 | 39.803 | 78.075 | 66 | 0.49 | 0.12 |
| Br | 1 | 2.392 | 10.129 | 39.858 | 78.100 | 69 | 0.52 | 0.13 |
| Br | 1 | 2.468 | 9.236 | 39.630 | 77.984 | 54 | 0.41 | 0.10 |
| Br | 1 | 2.410 | 9.230 | 39.702 | 78.021 | 59 | 0.44 | 0.11 |
| Br | 1 | 2.530 | 8.584 | 39.545 | 77.942 | 49 | 0.37 | 0.09 |
| Br | 1 | 2.687 | 8.039 | 39.394 | 77.865 | 39 | 0.29 | 0.07 |
| Br | 1 | 2.577 | 8.228 | 39.454 | 77.896 | 43 | 0.32 | 0.08 |

### Limits

As a test, six supercells were drawn from the harmonic phonons' own distribution of displacements, with zero-point motion. This is the rms force that the harmonic constants miss in them, as a share of the whole, at the first of 100, 300 and 600 K where it passes 40%. The test's supercell is smaller than the phonons', and has harmonic constants of its own. A large share need not shift an element's mean frequency much.

| T (K) | All atoms of S8 | Li | Na | Cu | Ga | Br |
| --- | --- | --- | --- | --- | --- | --- |
| 100 | 33% | 43% | 27% | 35% | 32% | 32% |
| 300 | 53% | 68% | 51% | 58% | 45% | 51% |

The motion is harmonic, so the peaks are symmetric. These values have no error bar of their own. For these phonons DFT's structure of S8 was relaxed afresh in the learned potential, which changed it by 0.9% in volume and up to 0.72 Å in an atom's place. The phonons are those of the result, which can differ from the search's structure too. In S8 53% of the rms force at 300 K isn't harmonic, so its values at that temperature and above are rough. For Li in S8 43% of the rms force isn't harmonic at 100 K, so that element's motion is rough from there. No separate long-range electric term is added to the phonons, so the splitting of longitudinal from transverse optical modes is missing at Γ and rough near it. The Li–Br shell has no clear end, as the next distance after 3.243 Å is 3.397 Å. The Na–Br shell has no clear end, as the next distance after 3.467 Å is 3.731 Å. The Ga–Br shell has no clear end, as the next distance after 3.361 Å is 3.494 Å.

## Optical properties of Na8Li7Ga7Cu8Br30 in polymorph S8

It is one ordered structure, in space group P1.

#### Set-up

The cell has 60 atoms, and these vectors in Å, which fix the axes x, y and z and all fractional coordinates: a₁ = (10.6589, 0.0236, 0.0003); a₂ = (-4.3612, 11.6711, 0.0198); a₃ = (-1.5916, -5.7391, 11.7817). The ground state is that of r²SCAN+rVV10 in VASP, at 600 eV on a 2×2×2 mesh, with 466 valence electrons.

```
       N       E                     dE             d eps       ncg     rms          rms(c)
DAV:   1    -0.672352661586E+03   -0.67235E+03   -0.73986E-03  5120   0.578E-02    0.150E+00
DAV:   2    -0.672352609473E+03    0.52113E-04   -0.23398E-04  4672   0.352E-02    0.143E+00
DAV:   3    -0.672351279544E+03    0.13299E-02   -0.48613E-04  5976   0.109E-01    0.334E-01
DAV:   4    -0.672351489525E+03   -0.20998E-03   -0.76639E-05  4640   0.494E-02    0.124E-01
DAV:   5    -0.672351397017E+03    0.92507E-04   -0.53457E-05  4072   0.688E-02    0.246E-01
DAV:   6    -0.672351364376E+03    0.32642E-04   -0.21641E-04  4184   0.135E-01    0.134E-01
DAV:   7    -0.672351390985E+03   -0.26609E-04   -0.31094E-05  3776   0.185E-02    0.741E-02
DAV:   8    -0.672351393828E+03   -0.28438E-05   -0.69664E-06  3112   0.999E-03
   1 F= -.67235139E+03 E0= -.67235139E+03  d E =-.272534E-26
```

Its density was then held while many empty bands were found on other meshes. ε₂ is the sum of the squared dipoles of all the vertical transitions at each energy, broadened by Gaussians of 0.1 eV, since tetrahedra need too much memory in so large a cell. This treats electrons and holes as independent, so it has no excitons, no local fields and no transitions that need a phonon. These are the optical run's main settings.

```
ENCUT = 600
NBANDS = 635
ISMEAR = 0
SIGMA = 0.1
METAGGA = R2SCAN
LUSE_VDW = True
BPARAM = 11.95
CPARAM = 0.0093
ICHARG = 11
LOPTICS = True
OMEGAMAX = 120
NEDOS = 12001
CSHIFT = 1e-06
```

#### Convergence

On the 2×2×1 mesh VASP's real part begins with the static tensor:

```
  frequency dependent      REAL DIELECTRIC FUNCTION (independent particle, no local field effects) density-density
     E(ev)        X           Y           Z
    0.000000    4.670197    4.593112    4.571352
```

On the 3×3×2 mesh VASP's real part begins with the static tensor:

```
  frequency dependent      REAL DIELECTRIC FUNCTION (independent particle, no local field effects) density-density
     E(ev)        X           Y           Z
    0.000000    4.659237    4.584168    4.587887
```

| Mesh | Distinct points | Bands | Complete to (eV) | Least direct gap (eV) | ε₁(0) along x | Along y | Along z | Mean |
| --- | --- | --- | --- | --- | --- | --- | --- | --- |
| 2×2×1 | 4 | 640 | 22.58 | 1.873 | 4.669 | 4.592 | 4.571 | 4.611 |
| 3×3×2 | 10 | 640 | 22.57 | 1.880 | 4.658 | 4.584 | 4.587 | 4.610 |

A run is complete up to its top band's lowest level, measured from the valence top. VASP rounds the number of bands up to suit its processors, so two meshes can have unlike numbers. The finer mesh is the one used from here on. As a check, the static limit was also summed directly from the dipoles at the mesh's points, as ε = 1 + (8π e²/V) Σ w r²/ΔE, where r² is the squared dipole as a mean over x, y and z, with e² = 14.400 eV Å, V = 1468.09 Å³ and w each point's weight with its spins. That gives 4.610, against 4.610 from VASP. Up to 20 eV, where both runs are complete, this sum is 4.561 on the coarser mesh and 4.560 on the finer. The table shows how this sum and the oscillator strengths build up with the transitions' energy.

| Up to (eV) | ε₁(0) so far | Electrons' worth of strength |
| --- | --- | --- |
| 2 | 1.022 | 0.09 |
| 3 | 1.345 | 2.44 |
| 4 | 1.790 | 8.29 |
| 5 | 2.145 | 15.94 |
| 6 | 2.536 | 28.66 |
| 7 | 2.929 | 46.25 |
| 8 | 3.264 | 66.30 |
| 9 | 3.582 | 90.72 |
| 10 | 3.868 | 118.21 |
| 12 | 4.234 | 164.27 |
| 14 | 4.388 | 191.58 |
| 16 | 4.469 | 210.59 |
| 18 | 4.522 | 226.89 |
| 20 | 4.560 | 241.48 |
| 22 | 4.582 | 251.83 |
| 24 | 4.595 | 259.00 |
| 26 | 4.601 | 262.86 |
| 28 | 4.602 | 263.94 |
| 30 | 4.603 | 264.76 |
| all | 4.610 | 276.24 |

A complete set of bands would give about the cell's 466 electrons, so 190 are missing, all in transitions above 22.57 eV. One electron's strength at the energy ΔE adds (4π e² ħ²/mV)/ΔE² = 0.94 eV²/ΔE² to the static permittivity. So the permittivity here is too low, by at most 190 × 0.94/22.57² = 0.35, and by less as far as those transitions lie higher.

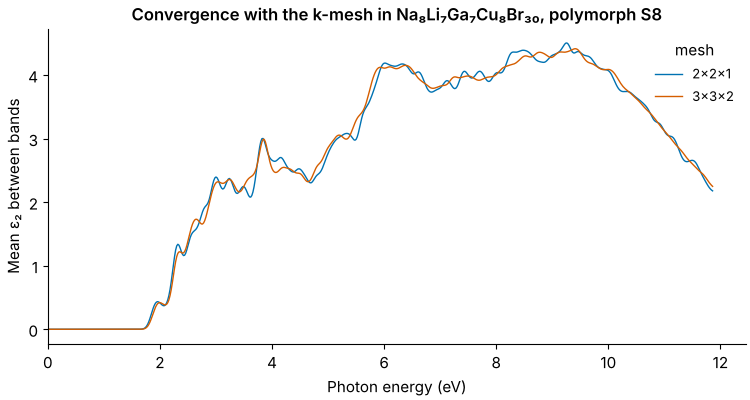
The mean ε₂ of transitions between bands on each k-mesh, as calculated, with no shift and no further smoothing.

#### The gap

The band edges were sought on the finer mesh and in a further run at the held density, at Γ and at the band edges' own points. These are VASP's levels in eV round the gap, where the edges and the least direct gap lie.

```
 k-point     2 :       0.0000    0.5000    0.0000
  band No.  band energies     occupation
    232       1.6269      2.00000
    233       1.7250      2.00000
    234       3.5984      0.00000
    235       3.9048      0.00000
 k-point     3 :       0.0000    0.0000    0.0000
  band No.  band energies     occupation
    232       1.5931      2.00000
    233       1.7104      2.00000
    234       3.5921      0.00000
    235       3.8899      0.00000
```

So r²SCAN+rVV10 has the valence top at (0, 0.5, 0) and the conduction bottom at Γ, and its gap is 3.5921 − 1.7250 = 1.867 eV. The least direct gap is 1.873 eV, at (0, 0.5, 0).

A semilocal functional tends to make gaps too narrow, so the levels were calculated again in the hybrid HSE06. A gap needs fewer k-points than a spectrum does. It was run at 500 eV on a 2×2×1 mesh, with the band edges' own points added at no weight where the mesh lacks them. r²SCAN was run first with the same settings and no rVV10, to give the starting orbitals and a gap to compare with.

```
 k-point     3 :       0.0000    0.5000    0.0000
  band No.  band energies     occupation
    232       1.6488      2.00000
    233       1.7516      2.00000
    234       3.6239      0.00000
    235       3.9321      0.00000
 k-point     1 :       0.0000    0.0000    0.0000
  band No.  band energies     occupation
    232       1.6148      2.00000
    233       1.7375      2.00000
    234       3.6192      0.00000
    235       3.9176      0.00000
```

Its gap is 3.6192 − 1.7516 = 1.868 eV, and its least direct gap among these few points 1.872 eV. The hybrid then took these settings and cycles.

```
ENCUT = 500
NBANDS = 256
GGA = PE
LHFCALC = True
HFSCREEN = 0.20787
PRECFOCK = Fast
```

```
       N       E                     dE             d eps       ncg     rms          rms(c)
DAV:   1    -0.223600524979E+03   -0.22360E+03   -0.60007E+00  3592   0.241E+01    0.391E+00
DAV:   2    -0.223824127859E+03   -0.22360E+00   -0.30730E+00  2280   0.942E+00    0.473E+00
DAV:   3    -0.223812381010E+03    0.11747E-01   -0.30519E-01  3112   0.329E+00    0.519E+00
DAV:   4    -0.223812937138E+03   -0.55613E-03   -0.11353E-01  2608   0.109E+00    0.436E+00
DAV:   5    -0.223812096534E+03    0.84060E-03   -0.24951E-02  2376   0.806E-01    0.347E+00
DAV:   6    -0.223812110277E+03   -0.13743E-04   -0.81110E-03  2240   0.257E-01    0.280E+00
DAV:   7    -0.223812229080E+03   -0.11880E-03   -0.14682E-03  1304   0.134E-01
   1 F= -.22381223E+03 E0= -.22381223E+03  d E =-.838780E-15
```

These are its levels at every point that was run.

```
 k-point     1 :       0.0000    0.0000    0.0000
  band No.  band energies     occupation
    232       0.9002      2.00000
    233       0.9434      2.00000
    234       3.8229      0.00000
    235       4.1418      0.00000
 k-point     2 :       0.5000    0.0000    0.0000
  band No.  band energies     occupation
    232       0.8235      2.00000
    233       0.8992      2.00000
    234       3.8669      0.00000
    235       4.2026      0.00000
 k-point     3 :       0.0000    0.5000    0.0000
  band No.  band energies     occupation
    232       0.8578      2.00000
    233       0.9508      2.00000
    234       3.8423      0.00000
    235       4.1501      0.00000
 k-point     4 :       0.5000    0.5000    0.0000
  band No.  band energies     occupation
    232       0.8070      2.00000
    233       0.8678      2.00000
    234       3.8460      0.00000
    235       4.1892      0.00000
```

The valence top lies at (0, 0.5, 0) and the conduction bottom at Γ, so the gap is 3.8229 − 0.9508 = 2.872 eV. Among these points the least direct gap is 2.880 eV, at Γ. At the same settings the hybrid thus changes the gap by +1.005 eV. Those settings, with no rVV10, a lower cutoff and fewer points, take the gap from r²SCAN+rVV10's 1.867 to 1.868 eV, which no error bar here covers. Against the gap of the spectrum's own bands, HSE06's lies 2.8721 − 1.8671 = 1.0050 eV higher. Moving all their empty levels up by that puts their least direct gap at 1.873 + 1.005 = 2.88 eV.

For an error bar both were run again on a 1×1×1 mesh. First r²SCAN, then HSE06:

```
 k-point     2 :       0.0000    0.5000    0.0000
  band No.  band energies     occupation
    232       1.6513      2.00000
    233       1.7490      2.00000
    234       3.6248      0.00000
    235       3.9327      0.00000
 k-point     1 :       0.0000    0.0000    0.0000
  band No.  band energies     occupation
    232       1.6188      2.00000
    233       1.7348      2.00000
    234       3.6199      0.00000
    235       3.9186      0.00000
```

```
 k-point     2 :       0.0000    0.5000    0.0000
  band No.  band energies     occupation
    232       0.8527      2.00000
    233       0.9505      2.00000
    234       3.8417      0.00000
    235       4.1526      0.00000
 k-point     1 :       0.0000    0.0000    0.0000
  band No.  band energies     occupation
    232       0.8903      2.00000
    233       0.9382      2.00000
    234       3.8297      0.00000
    235       4.1497      0.00000
```

Here the gaps are 3.6199 − 1.7490 = 1.871 eV and 3.8297 − 0.9505 = 2.879 eV, so the hybrid's change is +1.008 eV. HSE06's gaps on the two meshes differ by |2.8721 − 2.8792| = 0.0071 eV.

Heavy atoms' orbitals make up part of the band edges, so r²SCAN was also run with spinors and spin–orbit coupling, self-consistently on a 2×1×1 mesh with the band edges' own points added. These are the edges without the coupling, and then with it, where each level holds one electron.

```
 k-point     3 :       0.0000    0.5000    0.0000
  band No.  band energies     occupation
    232       1.6432      2.00000
    233       1.7502      2.00000
    234       3.6241      0.00000
    235       3.9323      0.00000
 k-point     1 :       0.0000    0.0000    0.0000
  band No.  band energies     occupation
    232       1.6101      2.00000
    233       1.7360      2.00000
    234       3.6195      0.00000
    235       3.9180      0.00000
```

```
 k-point     3 :       0.0000    0.5000    0.0000
  band No.  band energies     occupation
    463       1.6595      1.00000
    464       1.6595      1.00000
    465       1.7654      1.00000
    466       1.7654      1.00000
    467       3.6264      0.00000
    468       3.6264      0.00000
    469       3.9340      0.00000
    470       3.9340      0.00000
 k-point     1 :       0.0000    0.0000    0.0000
  band No.  band energies     occupation
    463       1.6288      1.00000
    464       1.6288      1.00000
    465       1.7517      1.00000
    466       1.7517      1.00000
    467       3.6218      0.00000
    468       3.6218      0.00000
    469       3.9197      0.00000
    470       3.9197      0.00000
```

The gap goes from 3.6195 − 1.7502 = 1.869 eV to 3.6218 − 1.7654 = 1.856 eV, a change of -0.013 eV. Added to HSE06's gap, that gives 2.86 eV. The spectrum below leaves the coupling out.

#### Which transitions are allowed

A transition's oscillator strength along an axis is f = ΔE |r|² / (ħ²/2m), with r the dipole between its two states, read from VASP's file WAVEDER. It is added up over degenerate levels, for one spin. ħ²/2m is 3.810 eV Å². Here and below, physical constants are CODATA's. V1 is the highest filled band and C1 the lowest empty one. Here a transition counts as allowed if f reaches 0.05 along some axis, as forbidden if it stays under 0.001, and as weak in between. These are the lowest at the points of the further run, among those from at most the 11 highest filled bands to at most the 7 lowest empty ones, with r²SCAN+rVV10's own energies.

At (0, 0.333, 0):

| ΔE (eV) | From | To | r² along x, y, z (Å²) | f along x | f along y | f along z | Kind |
| --- | --- | --- | --- | --- | --- | --- | --- |
| 1.880 | V1 (Cu d 77% and Br p 17%) | C1 (Ga s 35%, Br p 23% and Cu s 12%) | 0.0276, 0.0645, 0.0772 | 0.0136 | 0.0318 | 0.0381 | weak |
| 1.984 | V2 (Cu d 74% and Br p 19%) | C1 (Ga s 35%, Br p 23% and Cu s 12%) | 0.0006, 0.1447, 0.0255 | 0.0003 | 0.0754 | 0.0133 | allowed |
| 2.081 | V3 (Cu d 77% and Br p 16%) | C1 (Ga s 35%, Br p 23% and Cu s 12%) | 0.0718, 0.0103, 0.0024 | 0.0392 | 0.0056 | 0.0013 | weak |
| 2.144 | V4 (Cu d 83% and Br p 13%) | C1 (Ga s 35%, Br p 23% and Cu s 12%) | 0.0039, 0.0215, 0.0050 | 0.0022 | 0.0121 | 0.0028 | weak |
| 2.152 | V5 (Cu d 72% and Br p 18%) | C1 (Ga s 35%, Br p 23% and Cu s 12%) | 0.0005, 0.0116, 0.0595 | 0.0003 | 0.0066 | 0.0336 | weak |
| 2.178 | V1 (Cu d 77% and Br p 17%) | C2 (Ga s 28%, Br p 22%, Cu s 14% and Ga p 13%) | 0.0352, 0.0101, 0.0426 | 0.0201 | 0.0058 | 0.0244 | weak |
| 2.226 | V6 (Cu d 81% and Br p 15%) | C1 (Ga s 35%, Br p 23% and Cu s 12%) | 0.0098, 0.0233, 0.0071 | 0.0057 | 0.0136 | 0.0042 | weak |
| 2.248 | V7 (Cu d 83% and Br p 14%) | C1 (Ga s 35%, Br p 23% and Cu s 12%) | 0.0016, 0.0017, 0.0246 | 0.0009 | 0.0010 | 0.0145 | weak |
| 2.268 | V8 (Cu d 73% and Br p 17%) | C1 (Ga s 35%, Br p 23% and Cu s 12%) | 0.0480, 0.0343, 0.0043 | 0.0285 | 0.0204 | 0.0026 | weak |
| 2.282 | V2 (Cu d 74% and Br p 19%) | C2 (Ga s 28%, Br p 22%, Cu s 14% and Ga p 13%) | 0.4733, 0.0735, 0.0102 | 0.2835 | 0.0440 | 0.0061 | allowed |
| 2.289 | V9 (Cu d 80% and Br p 15%) | C1 (Ga s 35%, Br p 23% and Cu s 12%) | 0.0120, 0.0571, 0.0192 | 0.0072 | 0.0343 | 0.0116 | weak |
| 2.345 | V10 (Cu d 82% and Br p 13%) | C1 (Ga s 35%, Br p 23% and Cu s 12%) | 0.0225, 0.0236, 0.0317 | 0.0138 | 0.0145 | 0.0195 | weak |

At (0, 0.5, 0):

| ΔE (eV) | From | To | r² along x, y, z (Å²) | f along x | f along y | f along z | Kind |
| --- | --- | --- | --- | --- | --- | --- | --- |
| 1.873 | V1 (Cu d 77% and Br p 17%) | C1 (Ga s 35%, Br p 23% and Cu s 13%) | 0.0263, 0.0500, 0.0870 | 0.0129 | 0.0246 | 0.0428 | weak |
| 1.971 | V2 (Cu d 74% and Br p 19%) | C1 (Ga s 35%, Br p 23% and Cu s 13%) | 0.0025, 0.2530, 0.0187 | 0.0013 | 0.1309 | 0.0097 | allowed |
| 2.080 | V3 (Cu d 78% and Br p 16%) | C1 (Ga s 35%, Br p 23% and Cu s 13%) | 0.0595, 0.0001, 0.0002 | 0.0325 | 0.0001 | 0.0001 | weak |
| 2.141 | V4 (Cu d 86% and Br p 11%) | C1 (Ga s 35%, Br p 23% and Cu s 13%) | 0.0007, 0.0390, 0.0244 | 0.0004 | 0.0219 | 0.0137 | weak |
| 2.151 | V5 (Cu d 68% and Br p 19%) | C1 (Ga s 35%, Br p 23% and Cu s 13%) | 0.0012, 0.0014, 0.0240 | 0.0007 | 0.0008 | 0.0136 | weak |
| 2.180 | V1 (Cu d 77% and Br p 17%) | C2 (Ga s 29%, Br p 22%, Cu s 13% and Ga p 13%) | 0.0169, 0.0059, 0.0504 | 0.0097 | 0.0034 | 0.0288 | weak |
| 2.219 | V6 (Cu d 82% and Br p 15%) | C1 (Ga s 35%, Br p 23% and Cu s 13%) | 0.0064, 0.0128, 0.0000 | 0.0037 | 0.0075 | 0.0000 | weak |
| 2.244 | V7 (Cu d 82% and Br p 15%) | C1 (Ga s 35%, Br p 23% and Cu s 13%) | 0.0028, 0.0005, 0.0447 | 0.0016 | 0.0003 | 0.0263 | weak |
| 2.263 | V8 (Cu d 73% and Br p 17%) | C1 (Ga s 35%, Br p 23% and Cu s 13%) | 0.0236, 0.0592, 0.0000 | 0.0140 | 0.0351 | 0.0000 | weak |
| 2.278 | V2 (Cu d 74% and Br p 19%) | C2 (Ga s 29%, Br p 22%, Cu s 13% and Ga p 13%) | 0.4044, 0.0737, 0.0084 | 0.2418 | 0.0441 | 0.0050 | allowed |
| 2.283 | V9 (Cu d 81% and Br p 15%) | C1 (Ga s 35%, Br p 23% and Cu s 13%) | 0.0172, 0.0582, 0.0159 | 0.0103 | 0.0348 | 0.0095 | weak |
| 2.347 | V10 (Cu d 84% and Br p 13%) | C1 (Ga s 35%, Br p 23% and Cu s 13%) | 0.0370, 0.0251, 0.0231 | 0.0228 | 0.0154 | 0.0143 | weak |

At Γ:

| ΔE (eV) | From | To | r² along x, y, z (Å²) | f along x | f along y | f along z | Kind |
| --- | --- | --- | --- | --- | --- | --- | --- |
| 1.882 | V1 (Cu d 78% and Br p 16%) | C1 (Ga s 35%, Br p 22% and Cu s 11%) | 0.0206, 0.1255, 0.0555 | 0.0102 | 0.0620 | 0.0274 | allowed |
| 1.999 | V2 (Cu d 73% and Br p 19%) | C1 (Ga s 35%, Br p 22% and Cu s 11%) | 0.0475, 0.0121, 0.0850 | 0.0249 | 0.0064 | 0.0446 | weak |
| 2.055 | V3 (Cu d 75% and Br p 17%) | C1 (Ga s 35%, Br p 22% and Cu s 11%) | 0.1507, 0.0000, 0.0103 | 0.0813 | 0.0000 | 0.0055 | allowed |
| 2.136 | V4 (Cu d 75% and Br p 17%) | C1 (Ga s 35%, Br p 22% and Cu s 11%) | 0.0011, 0.0093, 0.0140 | 0.0006 | 0.0052 | 0.0079 | weak |
| 2.140 | V5 (Cu d 82% and Br p 14%) | C1 (Ga s 35%, Br p 22% and Cu s 11%) | 0.0107, 0.0544, 0.0657 | 0.0060 | 0.0305 | 0.0369 | weak |
| 2.179 | V1 (Cu d 78% and Br p 16%) | C2 (Ga s 29%, Br p 21%, Cu s 15% and Ga p 13%) | 0.0665, 0.0055, 0.0234 | 0.0380 | 0.0031 | 0.0134 | weak |
| 2.226 | V6 (Cu d 82% and Br p 14%) | C1 (Ga s 35%, Br p 22% and Cu s 11%) | 0.0047, 0.0047, 0.0019 | 0.0028 | 0.0028 | 0.0011 | weak |
| 2.249 | V7 (Cu d 84% and Br p 13%) | C1 (Ga s 35%, Br p 22% and Cu s 11%) | 0.0047, 0.0019, 0.0009 | 0.0028 | 0.0011 | 0.0005 | weak |
| 2.272 | V8 (Cu d 77% and Br p 14%) | C1 (Ga s 35%, Br p 22% and Cu s 11%) | 0.0130, 0.0411, 0.0160 | 0.0078 | 0.0245 | 0.0095 | weak |
| 2.287 | V9 (Cu d 76% and Br p 16%) | C1 (Ga s 35%, Br p 22% and Cu s 11%) | 0.1301, 0.0360, 0.0008 | 0.0781 | 0.0216 | 0.0005 | allowed |
| 2.297 | V2 (Cu d 73% and Br p 19%) | C2 (Ga s 29%, Br p 21%, Cu s 15% and Ga p 13%) | 0.6249, 0.0759, 0.0001 | 0.3767 | 0.0458 | 0.0000 | allowed |
| 2.329 | V10 (Cu d 82% and Br p 15%) | C1 (Ga s 35%, Br p 22% and Cu s 11%) | 0.0046, 0.0016, 0.0208 | 0.0028 | 0.0010 | 0.0127 | weak |

The lowest transition, at (0, 0.5, 0), goes from Cu d 77% and Br p 17% to Ga s 35%, Br p 23% and Cu s 13%. It is weak, with f = 0.043 along z. The lowest allowed one at the points listed lies 0.009 eV higher, at Γ.

#### The spectrum

These are rows of VASP's imaginary part, every 0.1 eV and then every 0.5, on the 3×3×2 mesh, from just under the gap, before any shift.

```
  frequency dependent IMAGINARY DIELECTRIC FUNCTION (independent particle, no local field effects) density-density
     E(ev)      X         Y         Z
    1.600000    0.000010    0.000048    0.000040
    1.700000    0.001162    0.005820    0.004815
    1.800000    0.021600    0.113675    0.091840
    1.900000    0.099360    0.478196    0.334943
    2.000000    0.281706    0.633402    0.331111
    2.100000    0.520947    0.365551    0.266032
    2.200000    1.019422    0.415604    0.380187
    2.300000    2.107307    0.801155    0.559652
    2.400000    1.939726    0.767686    0.891556
    2.500000    1.608111    0.815857    1.661894
    2.600000    1.744469    1.274304    2.040179
    2.700000    1.780754    1.703707    1.642135
    2.800000    1.754816    1.905336    1.481658
    2.900000    2.010368    1.950972    2.191036
    3.000000    2.380208    1.906165    2.628024
    3.100000    2.445908    2.174178    2.272307
    3.200000    2.645124    2.620391    1.781925
    3.300000    2.915854    2.555883    1.454340
    3.400000    2.761102    2.314098    1.443585
    3.500000    2.493237    2.549531    1.736507
    3.600000    2.397499    2.586523    2.147231
    3.700000    2.371378    2.494096    2.585259
    3.800000    2.582484    2.827755    3.220212
    3.900000    2.517227    2.906672    3.231384
    4.000000    2.335030    2.620671    2.631717
    4.100000    2.424601    2.636372    2.363134
    4.200000    2.482855    2.755446    2.406555
    4.300000    2.361001    2.835749    2.388115
    4.400000    2.346292    2.704225    2.362823
    4.500000    2.575167    2.510214    2.271924
    4.600000    2.416393    2.413299    2.204006
    4.700000    2.332872    2.423680    2.378726
    4.800000    2.536054    2.502055    2.654677
    4.900000    2.517681    2.515727    3.019548
    5.000000    2.592021    2.518412    3.440758
    5.100000    2.654326    2.538099    3.741030
    5.200000    2.719921    2.749303    3.678047
    5.300000    2.785842    2.890676    3.334304
    5.400000    2.939515    3.049871    3.227247
    5.500000    3.269026    3.246216    3.332007
    5.600000    3.385515    3.444811    3.383711
    5.700000    3.552828    3.702760    3.600404
    5.800000    3.871874    3.963597    3.989127
    5.900000    3.922288    4.164628    4.249074
    6.000000    3.956173    4.174031    4.209214
    6.100000    4.024070    4.149158    4.246603
    6.200000    4.001917    3.948480    4.358350
    6.300000    4.049277    3.919485    4.414702
    6.400000    4.142730    4.041845    4.253870
    6.500000    4.047362    4.037384    4.138003
    6.600000    3.910696    3.976858    4.011708
    6.700000    3.823287    3.827085    4.018170
    6.800000    3.715196    3.785754    3.938279
    6.900000    3.666100    3.900718    3.814305
    7.000000    3.706018    3.902237    3.886578
    7.100000    3.692920    3.895094    3.946549
    7.200000    3.813924    4.049337    3.944360
    7.300000    3.898118    4.033869    3.966603
    7.400000    3.967104    4.021012    3.928721
    7.500000    3.954736    4.021156    3.973930
    7.600000    3.836092    4.034260    3.965021
    7.700000    3.843028    4.023616    3.879161
    7.800000    3.920220    4.063783    3.883376
    7.900000    3.852767    4.099734    3.971399
    8.000000    3.888776    4.115966    4.022168
    8.100000    4.049065    4.073392    4.175658
    8.200000    4.159551    4.100989    4.174283
    8.300000    4.193357    4.156907    4.180865
    8.400000    4.242783    4.236191    4.202883
    8.500000    4.307615    4.286734    4.275554
    8.600000    4.399749    4.198017    4.246537
    8.700000    4.481336    4.304850    4.193785
    8.800000    4.573142    4.320405    4.158511
    8.900000    4.537778    4.159698    4.255741
    9.000000    4.442400    4.104550    4.307881
    9.100000    4.520376    4.168586    4.351508
    9.200000    4.500980    4.204980    4.380499
    9.300000    4.467392    4.236878    4.434185
    9.400000    4.579619    4.185553    4.462353
    9.500000    4.586850    4.135800    4.350330
    9.600000    4.437020    4.057608    4.185532
    9.700000    4.315029    4.031627    4.175575
    9.800000    4.270030    3.965778    4.178131
    9.900000    4.144902    4.003005    4.100881
   10.000000    4.101850    4.122132    4.033597
   10.100000    4.002422    4.095713    4.021455
   10.200000    3.814932    3.964055    3.917779
   10.300000    3.645443    3.901661    3.817085
   10.400000    3.588457    3.873238    3.662853
   10.500000    3.493395    3.803340    3.588523
   10.600000    3.419387    3.639538    3.546583
   10.700000    3.353435    3.498044    3.480261
   10.800000    3.253886    3.387758    3.400053
   10.900000    3.153273    3.234116    3.298009
   11.000000    3.094075    3.131424    3.146567
   11.100000    3.022963    3.061214    2.973805
   11.200000    2.879998    2.971607    2.866698
   11.300000    2.755059    2.877941    2.790557
   11.400000    2.668540    2.759959    2.663598
   11.500000    2.592263    2.648343    2.562193
   11.600000    2.515043    2.522764    2.487046
   11.700000    2.434509    2.452266    2.399509
   11.800000    2.247403    2.381727    2.298351
   12.000000    2.103166    2.173026    2.170529
   12.500000    1.830424    1.774597    1.758571
   13.000000    1.556194    1.529175    1.572998
   13.500000    1.337385    1.277343    1.331671
   14.000000    1.156730    1.144323    1.152351
   14.500000    1.042190    1.028335    1.003198
   15.000000    0.923048    0.946647    0.902271
   15.500000    0.866721    0.852969    0.827561
   16.000000    0.795482    0.781978    0.781009
   16.500000    0.728209    0.722786    0.710506
   17.000000    0.692801    0.709352    0.671732
   17.500000    0.677035    0.702826    0.665370
   18.000000    0.660604    0.661350    0.653716
   18.500000    0.630022    0.651793    0.617868
   19.000000    0.583015    0.572375    0.557529
   19.500000    0.518141    0.503128    0.498877
   20.000000    0.463160    0.452772    0.450836
   20.500000    0.408034    0.392067    0.404683
   21.000000    0.362918    0.360385    0.356881
   21.500000    0.323531    0.320869    0.329613
   22.000000    0.291448    0.295957    0.293618
   22.500000    0.260558    0.263762    0.260133
```

Every transition under 30 eV was moved up by the 1.005 eV that brings the gap to HSE06's, with its dipole kept, and ε₁ was found again. That takes the mean static permittivity from 4.61 to 4.08, with principal values from 4.05 to 4.12.

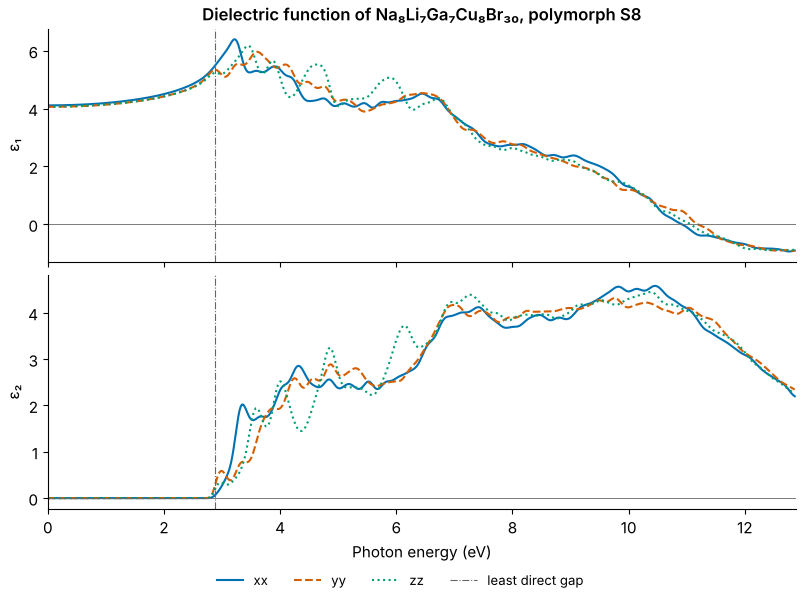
The real (top) and imaginary (bottom) diagonal parts of the dielectric tensor from independent transitions in r²SCAN+rVV10, moved up by 1.01 eV to HSE06's gap, smoothed by 0.05 eV.

The table gives the tensor that results, in the axes above, each value as a mean over 0.02 eV. The complex index is n + ik = √ε, the absorption coefficient is α = 4πk/λ, and the reflectance face on is |(√ε − 1)/(√ε + 1)|². In the table n, k and α are those of the mean of the tensor's diagonal, and R is the mean over its three principal polarisations.

| Energy (eV) | ε₁ xx | ε₁ yy | ε₁ zz | ε₁ xy | ε₁ xz | ε₁ yz | ε₂ xx | ε₂ yy | ε₂ zz | ε₂ xy | ε₂ xz | ε₂ yz | n | k | α (1/µm) | R (%) |
| --- | --- | --- | --- | --- | --- | --- | --- | --- | --- | --- | --- | --- | --- | --- | --- | --- |
| 0.0 | 4.11 | 4.06 | 4.07 | 0.02 | -0.01 | 0.00 | 0.00 | 0.00 | 0.00 | 0.00 | 0.00 | 0.00 | 2.020 | 0.000 | 0.00 | 11.4 |
| 0.5 | 4.13 | 4.08 | 4.08 | 0.02 | -0.01 | 0.00 | 0.00 | 0.00 | 0.00 | 0.00 | 0.00 | 0.00 | 2.024 | 0.000 | 0.00 | 11.5 |
| 1.0 | 4.19 | 4.14 | 4.14 | 0.02 | 0.00 | 0.00 | 0.00 | 0.00 | 0.00 | 0.00 | 0.00 | 0.00 | 2.039 | 0.000 | 0.00 | 11.7 |
| 1.5 | 4.31 | 4.24 | 4.25 | 0.01 | 0.00 | -0.01 | 0.00 | 0.00 | 0.00 | 0.00 | 0.00 | 0.00 | 2.065 | 0.000 | 0.00 | 12.1 |
| 1.9 | 4.45 | 4.38 | 4.38 | 0.01 | 0.00 | -0.01 | 0.00 | 0.00 | 0.00 | 0.00 | 0.00 | 0.00 | 2.098 | 0.000 | 0.00 | 12.6 |
| 2.0 | 4.50 | 4.42 | 4.42 | 0.01 | 0.00 | -0.01 | 0.00 | 0.00 | 0.00 | 0.00 | 0.00 | 0.00 | 2.109 | 0.000 | 0.00 | 12.7 |
| 2.1 | 4.55 | 4.47 | 4.47 | 0.01 | 0.00 | -0.02 | 0.00 | 0.00 | 0.00 | 0.00 | 0.00 | 0.00 | 2.120 | 0.000 | 0.00 | 12.9 |
| 2.2 | 4.61 | 4.52 | 4.52 | 0.00 | 0.00 | -0.02 | 0.00 | 0.00 | 0.00 | 0.00 | 0.00 | 0.00 | 2.133 | 0.000 | 0.00 | 13.1 |
| 2.3 | 4.68 | 4.58 | 4.58 | 0.00 | 0.01 | -0.03 | 0.00 | 0.00 | 0.00 | 0.00 | 0.00 | 0.00 | 2.148 | 0.000 | 0.00 | 13.3 |
| 2.4 | 4.76 | 4.66 | 4.65 | -0.01 | 0.01 | -0.04 | 0.00 | 0.00 | 0.00 | 0.00 | 0.00 | 0.00 | 2.165 | 0.000 | 0.00 | 13.6 |
| 2.5 | 4.85 | 4.74 | 4.73 | -0.02 | 0.02 | -0.05 | 0.00 | 0.00 | 0.00 | 0.00 | 0.00 | 0.00 | 2.185 | 0.000 | 0.00 | 13.8 |
| 2.6 | 4.96 | 4.85 | 4.83 | -0.03 | 0.02 | -0.07 | 0.00 | 0.00 | 0.00 | 0.00 | 0.00 | 0.00 | 2.209 | 0.000 | 0.00 | 14.2 |
| 2.7 | 5.10 | 5.01 | 4.96 | -0.06 | 0.04 | -0.12 | 0.00 | 0.00 | 0.00 | 0.00 | 0.00 | 0.00 | 2.241 | 0.000 | 0.00 | 14.7 |
| 2.8 | 5.29 | 5.26 | 5.17 | -0.11 | 0.08 | -0.23 | 0.00 | 0.00 | 0.00 | 0.00 | 0.00 | 0.00 | 2.289 | 0.000 | 0.00 | 15.3 |
| 2.9 | 5.53 | 5.39 | 5.25 | -0.10 | 0.04 | -0.19 | 0.09 | 0.45 | 0.32 | -0.13 | 0.12 | -0.35 | 2.323 | 0.062 | 1.82 | 15.9 |
| 3.0 | 5.81 | 5.12 | 5.17 | -0.03 | -0.05 | 0.12 | 0.26 | 0.65 | 0.34 | -0.12 | 0.07 | -0.38 | 2.318 | 0.090 | 2.74 | 15.9 |
| 3.1 | 6.05 | 5.10 | 5.34 | -0.10 | 0.02 | 0.19 | 0.51 | 0.38 | 0.27 | -0.09 | 0.00 | -0.18 | 2.346 | 0.082 | 2.57 | 16.2 |
| 3.2 | 6.49 | 5.49 | 5.58 | -0.26 | 0.11 | 0.13 | 0.99 | 0.41 | 0.38 | -0.26 | 0.09 | -0.17 | 2.422 | 0.123 | 3.98 | 17.4 |
| 3.3 | 6.14 | 5.56 | 5.82 | 0.00 | 0.04 | 0.18 | 2.05 | 0.78 | 0.54 | -0.68 | 0.21 | -0.23 | 2.428 | 0.231 | 7.74 | 18.0 |
| 3.4 | 5.28 | 5.48 | 6.14 | 0.50 | -0.05 | 0.34 | 1.97 | 0.77 | 0.87 | -0.42 | 0.23 | -0.19 | 2.386 | 0.252 | 8.68 | 17.4 |
| 3.5 | 5.24 | 5.79 | 6.20 | 0.32 | -0.17 | 0.40 | 1.65 | 0.81 | 1.65 | -0.06 | 0.27 | -0.02 | 2.414 | 0.284 | 10.06 | 17.8 |
| 3.6 | 5.33 | 6.02 | 5.46 | 0.09 | -0.36 | 0.38 | 1.73 | 1.26 | 2.05 | -0.30 | 0.14 | 0.13 | 2.393 | 0.351 | 12.82 | 17.8 |
| 3.7 | 5.22 | 5.83 | 5.12 | 0.46 | -0.31 | 0.24 | 1.77 | 1.69 | 1.64 | -0.57 | -0.12 | 0.25 | 2.350 | 0.362 | 13.57 | 17.3 |
| 3.8 | 5.36 | 5.65 | 5.51 | 0.85 | -0.11 | 0.11 | 1.75 | 1.89 | 1.47 | -0.32 | -0.15 | 0.21 | 2.374 | 0.358 | 13.80 | 17.6 |
| 3.9 | 5.49 | 5.40 | 5.75 | 0.99 | -0.01 | 0.12 | 2.01 | 1.96 | 2.15 | 0.07 | -0.03 | 0.10 | 2.393 | 0.426 | 16.82 | 18.1 |
| 4.0 | 5.37 | 5.44 | 5.04 | 0.86 | -0.11 | 0.26 | 2.37 | 1.90 | 2.62 | 0.45 | 0.05 | 0.19 | 2.350 | 0.489 | 19.82 | 17.9 |
| 4.1 | 5.11 | 5.56 | 4.46 | 0.70 | -0.09 | 0.16 | 2.44 | 2.16 | 2.30 | 0.64 | 0.00 | 0.42 | 2.301 | 0.500 | 20.78 | 17.3 |
| 4.2 | 5.12 | 5.35 | 4.36 | 0.45 | -0.14 | -0.10 | 2.62 | 2.59 | 1.80 | 0.95 | 0.13 | 0.40 | 2.281 | 0.512 | 21.79 | 17.2 |
| 4.3 | 4.74 | 4.86 | 4.64 | -0.08 | -0.35 | -0.16 | 2.91 | 2.57 | 1.47 | 0.95 | 0.07 | 0.27 | 2.240 | 0.517 | 22.54 | 17.1 |
| 4.4 | 4.33 | 4.87 | 5.05 | -0.37 | -0.41 | -0.20 | 2.76 | 2.32 | 1.43 | 0.60 | -0.18 | 0.25 | 2.233 | 0.486 | 21.66 | 16.8 |
| 4.5 | 4.25 | 4.95 | 5.41 | -0.35 | -0.24 | -0.29 | 2.50 | 2.53 | 1.71 | 0.23 | -0.33 | 0.22 | 2.262 | 0.496 | 22.64 | 17.1 |
| 4.6 | 4.27 | 4.70 | 5.53 | -0.08 | -0.13 | -0.43 | 2.42 | 2.59 | 2.13 | 0.08 | -0.32 | 0.10 | 2.261 | 0.526 | 24.55 | 17.2 |
| 4.7 | 4.34 | 4.73 | 5.52 | 0.09 | -0.02 | -0.47 | 2.37 | 2.49 | 2.56 | 0.21 | -0.33 | -0.18 | 2.272 | 0.545 | 25.95 | 17.3 |
| 4.8 | 4.35 | 4.80 | 5.22 | 0.09 | 0.06 | -0.23 | 2.57 | 2.80 | 3.19 | 0.41 | -0.18 | -0.43 | 2.277 | 0.627 | 30.50 | 18.1 |
| 4.9 | 4.07 | 4.32 | 4.32 | -0.17 | -0.16 | 0.08 | 2.53 | 2.92 | 3.26 | 0.50 | -0.16 | -0.35 | 2.164 | 0.671 | 33.31 | 17.3 |
| 5.0 | 4.12 | 4.24 | 4.02 | -0.33 | -0.09 | 0.14 | 2.34 | 2.63 | 2.66 | 0.30 | -0.46 | -0.20 | 2.118 | 0.600 | 30.40 | 16.1 |
| 5.1 | 4.21 | 4.33 | 4.22 | -0.26 | 0.19 | 0.21 | 2.42 | 2.64 | 2.37 | 0.10 | -0.46 | -0.14 | 2.141 | 0.578 | 29.89 | 16.2 |
| 5.2 | 4.10 | 4.28 | 4.33 | -0.08 | 0.35 | 0.26 | 2.49 | 2.75 | 2.40 | 0.10 | -0.34 | 0.04 | 2.142 | 0.594 | 31.32 | 16.3 |
| 5.3 | 4.05 | 4.13 | 4.34 | -0.05 | 0.43 | 0.10 | 2.37 | 2.83 | 2.39 | 0.24 | -0.13 | 0.22 | 2.127 | 0.595 | 31.95 | 16.1 |
| 5.4 | 4.19 | 3.89 | 4.34 | -0.11 | 0.36 | -0.13 | 2.34 | 2.72 | 2.37 | 0.33 | 0.05 | 0.13 | 2.117 | 0.585 | 32.02 | 15.9 |
| 5.5 | 4.17 | 3.90 | 4.38 | -0.26 | 0.23 | -0.10 | 2.56 | 2.52 | 2.27 | 0.42 | 0.17 | -0.07 | 2.118 | 0.579 | 32.26 | 15.9 |
| 5.6 | 3.97 | 3.99 | 4.60 | -0.49 | 0.07 | 0.02 | 2.43 | 2.42 | 2.20 | 0.32 | 0.16 | -0.07 | 2.120 | 0.554 | 31.47 | 15.7 |
| 5.7 | 4.20 | 4.11 | 4.87 | -0.60 | -0.02 | 0.05 | 2.32 | 2.42 | 2.35 | 0.08 | 0.05 | -0.02 | 2.166 | 0.546 | 31.52 | 16.1 |
| 5.8 | 4.24 | 4.16 | 5.02 | -0.49 | 0.04 | 0.05 | 2.53 | 2.49 | 2.64 | -0.18 | -0.09 | 0.06 | 2.193 | 0.582 | 34.22 | 16.7 |
| 5.9 | 4.21 | 4.19 | 5.10 | -0.28 | 0.18 | -0.07 | 2.51 | 2.50 | 2.99 | -0.22 | -0.05 | 0.11 | 2.206 | 0.605 | 36.17 | 17.0 |
| 6.0 | 4.28 | 4.22 | 4.95 | -0.23 | 0.19 | -0.20 | 2.60 | 2.52 | 3.43 | -0.15 | 0.09 | -0.01 | 2.213 | 0.644 | 39.17 | 17.5 |
| 6.1 | 4.27 | 4.38 | 4.57 | -0.23 | 0.06 | -0.13 | 2.65 | 2.54 | 3.74 | -0.22 | 0.13 | -0.25 | 2.206 | 0.674 | 41.70 | 17.8 |
| 6.2 | 4.32 | 4.48 | 4.08 | -0.11 | 0.07 | 0.09 | 2.72 | 2.74 | 3.70 | -0.25 | 0.05 | -0.22 | 2.187 | 0.699 | 43.89 | 17.9 |
| 6.3 | 4.37 | 4.48 | 3.92 | -0.05 | 0.08 | 0.14 | 2.78 | 2.88 | 3.35 | -0.22 | 0.13 | -0.16 | 2.175 | 0.690 | 44.04 | 17.7 |
| 6.4 | 4.52 | 4.54 | 4.10 | 0.04 | -0.02 | 0.22 | 2.92 | 3.03 | 3.22 | -0.21 | 0.15 | -0.09 | 2.206 | 0.693 | 44.97 | 18.0 |
| 6.5 | 4.51 | 4.53 | 4.18 | 0.13 | -0.07 | 0.20 | 3.25 | 3.25 | 3.34 | -0.08 | 0.10 | 0.02 | 2.225 | 0.737 | 48.53 | 18.7 |
| 6.6 | 4.35 | 4.50 | 4.23 | 0.02 | -0.09 | 0.17 | 3.39 | 3.44 | 3.38 | 0.04 | 0.04 | 0.06 | 2.224 | 0.765 | 51.18 | 19.0 |
| 6.7 | 4.37 | 4.43 | 4.38 | -0.04 | -0.08 | 0.15 | 3.55 | 3.69 | 3.58 | -0.03 | 0.00 | 0.13 | 2.245 | 0.803 | 54.55 | 19.6 |
| 6.8 | 4.18 | 4.27 | 4.32 | -0.02 | -0.06 | 0.05 | 3.87 | 3.96 | 3.97 | -0.04 | -0.04 | 0.17 | 2.242 | 0.877 | 60.44 | 20.5 |
| 6.9 | 3.89 | 3.95 | 4.00 | -0.01 | -0.02 | -0.04 | 3.93 | 4.16 | 4.25 | -0.05 | -0.03 | 0.12 | 2.196 | 0.936 | 65.44 | 20.8 |
| 7.0 | 3.75 | 3.66 | 3.68 | 0.05 | -0.01 | -0.05 | 3.94 | 4.17 | 4.21 | -0.05 | -0.03 | 0.02 | 2.148 | 0.957 | 67.87 | 20.6 |
| 7.1 | 3.59 | 3.38 | 3.61 | 0.06 | -0.03 | -0.01 | 4.01 | 4.14 | 4.23 | 0.08 | -0.01 | -0.01 | 2.116 | 0.976 | 70.21 | 20.6 |
| 7.2 | 3.43 | 3.24 | 3.43 | -0.07 | -0.06 | 0.05 | 4.00 | 3.95 | 4.36 | 0.10 | -0.07 | -0.06 | 2.082 | 0.985 | 71.90 | 20.5 |
| 7.3 | 3.34 | 3.29 | 3.13 | -0.11 | 0.02 | 0.13 | 4.04 | 3.92 | 4.41 | 0.03 | -0.09 | 0.03 | 2.063 | 1.000 | 73.98 | 20.5 |
| 7.4 | 3.15 | 3.20 | 2.88 | -0.12 | 0.03 | 0.07 | 4.15 | 4.04 | 4.27 | -0.01 | -0.06 | 0.07 | 2.030 | 1.023 | 76.70 | 20.6 |
| 7.5 | 2.87 | 3.01 | 2.76 | -0.12 | 0.04 | 0.09 | 4.06 | 4.05 | 4.16 | -0.07 | -0.06 | 0.07 | 1.985 | 1.030 | 78.30 | 20.4 |
| 7.6 | 2.78 | 2.86 | 2.70 | -0.07 | 0.06 | 0.06 | 3.91 | 3.97 | 4.01 | -0.10 | -0.01 | 0.12 | 1.951 | 1.016 | 78.25 | 19.9 |
| 7.7 | 2.72 | 2.79 | 2.70 | -0.04 | 0.01 | 0.02 | 3.83 | 3.83 | 4.01 | -0.10 | 0.00 | 0.13 | 1.935 | 1.004 | 78.39 | 19.6 |
| 7.8 | 2.68 | 2.88 | 2.56 | -0.03 | -0.02 | -0.03 | 3.72 | 3.79 | 3.95 | -0.11 | -0.04 | 0.13 | 1.922 | 0.994 | 78.56 | 19.3 |
| 7.9 | 2.74 | 2.86 | 2.58 | 0.03 | 0.00 | -0.06 | 3.67 | 3.90 | 3.82 | -0.14 | -0.07 | 0.08 | 1.923 | 0.986 | 78.96 | 19.2 |
| 8.0 | 2.75 | 2.75 | 2.66 | 0.10 | 0.01 | -0.05 | 3.70 | 3.90 | 3.87 | -0.10 | -0.09 | 0.04 | 1.925 | 0.993 | 80.55 | 19.3 |
| 8.1 | 2.75 | 2.76 | 2.57 | 0.14 | 0.06 | -0.03 | 3.69 | 3.89 | 3.94 | -0.02 | -0.12 | 0.02 | 1.922 | 0.999 | 82.05 | 19.4 |
| 8.2 | 2.79 | 2.71 | 2.52 | 0.08 | 0.11 | -0.02 | 3.80 | 4.04 | 3.95 | 0.06 | -0.09 | 0.02 | 1.927 | 1.020 | 84.78 | 19.8 |
| 8.3 | 2.68 | 2.53 | 2.42 | 0.04 | 0.13 | 0.02 | 3.89 | 4.03 | 3.97 | 0.04 | -0.08 | 0.02 | 1.905 | 1.041 | 87.57 | 20.0 |
| 8.4 | 2.59 | 2.48 | 2.38 | 0.06 | 0.18 | 0.02 | 3.95 | 4.02 | 3.92 | 0.05 | -0.03 | 0.06 | 1.892 | 1.048 | 89.23 | 20.0 |
| 8.5 | 2.44 | 2.41 | 2.34 | 0.02 | 0.15 | 0.01 | 3.96 | 4.02 | 3.97 | 0.09 | 0.03 | 0.09 | 1.877 | 1.062 | 91.45 | 20.2 |
| 8.6 | 2.35 | 2.34 | 2.23 | -0.02 | 0.15 | -0.05 | 3.85 | 4.04 | 3.97 | 0.07 | 0.04 | 0.10 | 1.856 | 1.065 | 92.87 | 20.1 |
| 8.7 | 2.42 | 2.28 | 2.18 | -0.02 | 0.14 | -0.08 | 3.84 | 4.03 | 3.89 | 0.05 | 0.08 | 0.03 | 1.848 | 1.060 | 93.48 | 20.0 |
| 8.8 | 2.34 | 2.24 | 2.24 | -0.05 | 0.12 | -0.03 | 3.92 | 4.06 | 3.87 | 0.04 | 0.12 | 0.02 | 1.849 | 1.069 | 95.30 | 20.1 |
| 8.9 | 2.30 | 2.16 | 2.23 | 0.00 | 0.07 | -0.05 | 3.85 | 4.10 | 3.96 | 0.00 | 0.14 | 0.04 | 1.842 | 1.078 | 97.24 | 20.3 |
| 9.0 | 2.38 | 2.06 | 2.22 | 0.04 | 0.03 | -0.04 | 3.88 | 4.11 | 4.02 | 0.07 | 0.15 | 0.01 | 1.844 | 1.086 | 99.06 | 20.4 |
| 9.1 | 2.38 | 1.99 | 2.14 | -0.01 | -0.04 | -0.04 | 4.04 | 4.08 | 4.17 | 0.12 | 0.13 | 0.04 | 1.844 | 1.111 | 102.43 | 20.9 |
| 9.2 | 2.26 | 1.98 | 1.97 | -0.07 | -0.05 | -0.07 | 4.16 | 4.09 | 4.18 | 0.15 | 0.07 | 0.02 | 1.830 | 1.132 | 105.53 | 21.2 |
| 9.3 | 2.16 | 1.92 | 1.89 | -0.14 | 0.00 | -0.08 | 4.18 | 4.15 | 4.18 | 0.10 | 0.03 | -0.01 | 1.818 | 1.147 | 108.09 | 21.5 |
| 9.4 | 2.09 | 1.86 | 1.84 | -0.18 | 0.00 | -0.06 | 4.24 | 4.23 | 4.20 | 0.05 | 0.10 | -0.10 | 1.813 | 1.165 | 110.95 | 21.8 |
| 9.5 | 2.02 | 1.68 | 1.73 | -0.15 | -0.09 | 0.06 | 4.31 | 4.29 | 4.28 | -0.02 | 0.06 | -0.09 | 1.799 | 1.194 | 114.98 | 22.3 |
| 9.6 | 1.91 | 1.58 | 1.56 | -0.14 | -0.04 | 0.08 | 4.39 | 4.21 | 4.25 | -0.03 | -0.02 | 0.00 | 1.773 | 1.209 | 117.60 | 22.5 |
| 9.7 | 1.80 | 1.55 | 1.49 | -0.12 | 0.02 | 0.04 | 4.48 | 4.30 | 4.19 | -0.07 | 0.01 | 0.05 | 1.764 | 1.226 | 120.49 | 22.8 |
| 9.8 | 1.60 | 1.30 | 1.47 | -0.09 | 0.00 | 0.00 | 4.58 | 4.33 | 4.16 | -0.05 | 0.03 | 0.03 | 1.740 | 1.252 | 124.38 | 23.3 |
| 9.9 | 1.36 | 1.17 | 1.46 | -0.10 | -0.01 | 0.03 | 4.53 | 4.16 | 4.24 | -0.08 | 0.01 | 0.00 | 1.709 | 1.262 | 126.63 | 23.5 |
| 10.0 | 1.31 | 1.21 | 1.34 | -0.06 | 0.03 | 0.05 | 4.43 | 4.10 | 4.30 | -0.09 | -0.02 | 0.05 | 1.696 | 1.262 | 127.88 | 23.4 |
| 10.1 | 1.22 | 1.17 | 1.24 | -0.05 | 0.08 | 0.00 | 4.53 | 4.17 | 4.35 | -0.09 | 0.04 | 0.06 | 1.691 | 1.285 | 131.58 | 23.9 |
| 10.2 | 1.03 | 1.07 | 1.10 | -0.01 | 0.05 | 0.00 | 4.50 | 4.20 | 4.38 | -0.09 | 0.09 | 0.04 | 1.667 | 1.308 | 135.20 | 24.4 |
| 10.3 | 0.97 | 0.94 | 0.97 | 0.00 | 0.03 | 0.03 | 4.47 | 4.23 | 4.43 | -0.05 | 0.13 | 0.05 | 1.649 | 1.327 | 138.50 | 24.8 |
| 10.4 | 0.85 | 0.79 | 0.76 | -0.03 | -0.05 | 0.02 | 4.58 | 4.20 | 4.47 | -0.04 | 0.16 | 0.11 | 1.626 | 1.357 | 143.06 | 25.5 |
| 10.5 | 0.57 | 0.66 | 0.52 | -0.02 | -0.13 | -0.08 | 4.58 | 4.14 | 4.36 | -0.05 | 0.10 | 0.11 | 1.578 | 1.381 | 146.95 | 26.2 |
| 10.6 | 0.35 | 0.61 | 0.45 | -0.01 | -0.11 | -0.10 | 4.45 | 4.06 | 4.19 | -0.02 | 0.04 | 0.01 | 1.538 | 1.377 | 147.90 | 26.2 |
| 10.7 | 0.25 | 0.53 | 0.42 | -0.04 | -0.12 | -0.03 | 4.32 | 4.04 | 4.18 | 0.01 | 0.02 | -0.03 | 1.517 | 1.378 | 149.48 | 26.3 |
| 10.8 | 0.13 | 0.48 | 0.29 | -0.10 | -0.11 | 0.02 | 4.27 | 3.97 | 4.17 | -0.01 | -0.01 | 0.01 | 1.491 | 1.387 | 151.79 | 26.6 |
| 10.9 | 0.02 | 0.49 | 0.16 | -0.13 | -0.09 | 0.02 | 4.15 | 4.00 | 4.11 | -0.08 | -0.03 | 0.04 | 1.469 | 1.391 | 153.69 | 26.9 |
| 11.0 | -0.09 | 0.36 | 0.08 | -0.07 | -0.09 | 0.01 | 4.11 | 4.12 | 4.04 | -0.14 | -0.05 | 0.07 | 1.450 | 1.409 | 157.14 | 27.4 |
| 11.1 | -0.26 | 0.12 | -0.04 | -0.02 | -0.06 | -0.04 | 4.01 | 4.09 | 4.02 | -0.12 | -0.08 | 0.11 | 1.411 | 1.432 | 161.07 | 28.2 |
| 11.2 | -0.39 | -0.02 | -0.19 | -0.02 | -0.01 | -0.10 | 3.82 | 3.97 | 3.92 | -0.10 | -0.09 | 0.06 | 1.363 | 1.433 | 162.69 | 28.7 |
| 11.3 | -0.39 | -0.09 | -0.29 | -0.01 | 0.02 | -0.08 | 3.64 | 3.90 | 3.82 | -0.13 | -0.05 | 0.02 | 1.330 | 1.424 | 163.10 | 28.7 |
| 11.4 | -0.40 | -0.21 | -0.38 | 0.04 | -0.02 | -0.06 | 3.59 | 3.88 | 3.68 | -0.14 | -0.02 | 0.01 | 1.304 | 1.424 | 164.59 | 28.9 |
| 11.5 | -0.45 | -0.39 | -0.39 | 0.05 | -0.03 | -0.05 | 3.50 | 3.81 | 3.59 | -0.08 | -0.08 | 0.02 | 1.274 | 1.426 | 166.16 | 29.3 |
| 11.6 | -0.49 | -0.53 | -0.46 | 0.03 | 0.04 | -0.05 | 3.43 | 3.65 | 3.55 | -0.10 | -0.08 | 0.04 | 1.241 | 1.426 | 167.69 | 29.6 |
| 11.7 | -0.55 | -0.58 | -0.54 | 0.08 | 0.06 | -0.10 | 3.36 | 3.50 | 3.48 | -0.11 | -0.03 | 0.04 | 1.211 | 1.423 | 168.74 | 29.9 |
| 11.8 | -0.62 | -0.65 | -0.64 | 0.11 | 0.03 | -0.11 | 3.26 | 3.39 | 3.40 | -0.06 | 0.01 | -0.02 | 1.178 | 1.423 | 170.16 | 30.4 |
| 11.9 | -0.65 | -0.71 | -0.74 | 0.08 | -0.01 | -0.08 | 3.16 | 3.25 | 3.30 | -0.03 | 0.00 | -0.04 | 1.142 | 1.416 | 170.84 | 30.7 |
| 12.0 | -0.68 | -0.71 | -0.84 | 0.09 | -0.01 | -0.06 | 3.09 | 3.13 | 3.16 | -0.03 | -0.04 | -0.04 | 1.111 | 1.406 | 171.03 | 30.9 |
| 12.1 | -0.76 | -0.74 | -0.87 | 0.09 | 0.03 | -0.08 | 3.03 | 3.06 | 2.98 | 0.00 | -0.06 | -0.04 | 1.081 | 1.399 | 171.53 | 31.2 |
| 12.2 | -0.83 | -0.78 | -0.84 | 0.05 | 0.07 | -0.07 | 2.89 | 2.98 | 2.87 | 0.02 | -0.03 | -0.09 | 1.051 | 1.386 | 171.38 | 31.4 |
| 12.3 | -0.83 | -0.84 | -0.87 | 0.03 | 0.04 | -0.02 | 2.76 | 2.89 | 2.80 | 0.00 | 0.00 | -0.11 | 1.023 | 1.377 | 171.61 | 31.7 |
| 12.4 | -0.83 | -0.89 | -0.90 | 0.06 | 0.05 | 0.04 | 2.67 | 2.76 | 2.67 | -0.01 | -0.02 | -0.09 | 0.992 | 1.362 | 171.22 | 31.9 |
| 12.5 | -0.84 | -0.91 | -0.88 | 0.07 | 0.08 | 0.04 | 2.60 | 2.65 | 2.57 | 0.04 | 0.00 | -0.04 | 0.968 | 1.346 | 170.59 | 31.9 |
| 12.6 | -0.86 | -0.91 | -0.89 | 0.00 | 0.09 | 0.04 | 2.52 | 2.53 | 2.49 | 0.06 | 0.05 | -0.04 | 0.943 | 1.332 | 170.15 | 32.1 |
| 12.7 | -0.92 | -0.89 | -0.90 | -0.02 | 0.05 | 0.05 | 2.44 | 2.45 | 2.40 | 0.01 | 0.09 | -0.02 | 0.920 | 1.323 | 170.24 | 32.3 |
| 12.8 | -0.94 | -0.91 | -0.89 | -0.01 | 0.00 | 0.04 | 2.26 | 2.39 | 2.30 | -0.01 | 0.09 | 0.02 | 0.887 | 1.305 | 169.26 | 32.6 |
| 13.0 | -0.82 | -0.93 | -0.90 | 0.01 | -0.02 | 0.01 | 2.11 | 2.17 | 2.18 | -0.03 | 0.06 | 0.03 | 0.850 | 1.267 | 166.90 | 32.4 |
| 13.5 | -0.76 | -0.82 | -0.80 | 0.04 | -0.02 | -0.03 | 1.83 | 1.78 | 1.76 | 0.00 | 0.01 | 0.01 | 0.764 | 1.173 | 160.53 | 31.9 |
| 14.0 | -0.63 | -0.68 | -0.65 | 0.04 | -0.01 | -0.01 | 1.56 | 1.53 | 1.57 | -0.01 | -0.02 | 0.01 | 0.718 | 1.083 | 153.63 | 30.3 |
| 14.5 | -0.60 | -0.57 | -0.59 | 0.03 | -0.01 | -0.02 | 1.34 | 1.28 | 1.33 | 0.01 | -0.02 | 0.01 | 0.655 | 1.007 | 147.95 | 30.2 |
| 15.0 | -0.43 | -0.44 | -0.49 | 0.01 | -0.01 | -0.03 | 1.16 | 1.15 | 1.16 | 0.02 | 0.01 | -0.04 | 0.627 | 0.920 | 139.93 | 28.3 |
| 15.5 | -0.35 | -0.32 | -0.38 | 0.02 | 0.00 | 0.00 | 1.04 | 1.03 | 1.01 | 0.00 | 0.01 | -0.02 | 0.605 | 0.847 | 133.06 | 26.5 |
| 16.0 | -0.27 | -0.23 | -0.27 | 0.01 | -0.01 | 0.01 | 0.92 | 0.95 | 0.90 | 0.01 | -0.01 | -0.01 | 0.592 | 0.780 | 126.52 | 24.7 |
| 16.5 | -0.18 | -0.19 | -0.18 | 0.00 | 0.00 | 0.01 | 0.87 | 0.86 | 0.83 | 0.02 | -0.01 | 0.00 | 0.586 | 0.725 | 121.32 | 22.9 |
| 17.0 | -0.11 | -0.09 | -0.11 | 0.00 | 0.02 | -0.01 | 0.80 | 0.78 | 0.78 | 0.00 | 0.01 | 0.00 | 0.589 | 0.668 | 115.07 | 20.7 |
| 17.5 | -0.06 | -0.02 | -0.04 | -0.01 | 0.00 | 0.00 | 0.73 | 0.72 | 0.71 | 0.01 | 0.00 | 0.00 | 0.585 | 0.618 | 109.59 | 19.2 |
| 18.0 | 0.02 | 0.01 | 0.00 | -0.01 | -0.01 | 0.00 | 0.69 | 0.71 | 0.67 | 0.00 | 0.00 | 0.00 | 0.591 | 0.585 | 106.70 | 17.7 |
| 18.5 | 0.06 | 0.07 | 0.07 | 0.00 | 0.01 | 0.00 | 0.68 | 0.70 | 0.67 | -0.01 | 0.00 | 0.00 | 0.614 | 0.555 | 104.08 | 15.7 |
| 19.0 | 0.07 | 0.07 | 0.07 | 0.00 | 0.00 | 0.00 | 0.66 | 0.66 | 0.65 | 0.01 | -0.01 | -0.01 | 0.605 | 0.544 | 104.78 | 15.7 |
| 19.5 | 0.06 | 0.03 | 0.04 | -0.01 | 0.01 | -0.01 | 0.63 | 0.65 | 0.62 | 0.00 | 0.01 | 0.00 | 0.584 | 0.543 | 107.26 | 16.7 |
| 20.0 | 0.06 | 0.05 | 0.07 | -0.01 | 0.01 | 0.01 | 0.58 | 0.57 | 0.56 | 0.00 | 0.00 | 0.00 | 0.563 | 0.507 | 102.82 | 16.6 |
| 20.5 | 0.08 | 0.06 | 0.09 | 0.00 | 0.01 | 0.00 | 0.52 | 0.50 | 0.50 | 0.00 | 0.01 | -0.01 | 0.543 | 0.466 | 96.89 | 16.4 |
| 21.0 | 0.10 | 0.09 | 0.11 | 0.00 | 0.00 | 0.00 | 0.46 | 0.45 | 0.45 | 0.00 | 0.01 | 0.00 | 0.532 | 0.428 | 91.01 | 15.9 |
| 21.5 | 0.12 | 0.14 | 0.14 | 0.00 | 0.00 | 0.01 | 0.41 | 0.39 | 0.41 | 0.00 | 0.01 | 0.00 | 0.526 | 0.382 | 83.26 | 15.0 |
| 22.0 | 0.16 | 0.16 | 0.16 | -0.01 | 0.00 | 0.00 | 0.36 | 0.36 | 0.36 | 0.00 | 0.00 | 0.00 | 0.528 | 0.341 | 76.06 | 13.9 |
| 22.5 | 0.19 | 0.20 | 0.19 | 0.00 | 0.00 | 0.00 | 0.32 | 0.32 | 0.33 | 0.00 | 0.00 | -0.01 | 0.534 | 0.305 | 69.45 | 12.7 |
| 23.0 | 0.21 | 0.22 | 0.21 | 0.00 | 0.00 | 0.00 | 0.29 | 0.30 | 0.29 | 0.00 | 0.00 | 0.00 | 0.539 | 0.273 | 63.53 | 11.7 |
| 23.5 | 0.24 | 0.23 | 0.24 | 0.00 | 0.00 | 0.00 | 0.26 | 0.26 | 0.26 | 0.00 | 0.00 | 0.00 | 0.543 | 0.241 | 57.51 | 10.9 |

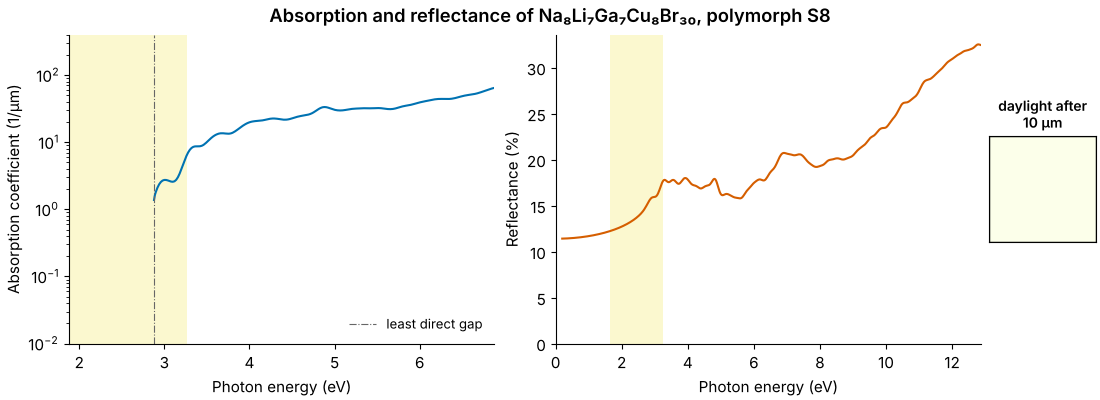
The absorption coefficient of the mean permittivity (left), and the reflectance face on as a mean over polarisations, smoothed by 0.05 eV (middle), moved up by 1.01 eV to HSE06's gap. Yellow marks the visible range. The square is the colour of daylight after 10 µm of the crystal, with no loss to reflection.

Daylight that has passed 10 µm of the crystal has the CIELAB coordinates L* 100, a* -6, b* 11, which is pale yellow-green. With no shift it has L* 5, a* 36, b* 9, which is dark purple-red. Daylight and the eye are the CIE's standards, D65 and the observer of 1931.

These are the most prominent peaks of the mean ε₂ between bands below 13 eV, after smoothing by 0.1 eV. The shares are those of the transitions within 0.25 eV of each, by the shells on which they start and end.

| Energy (eV) | ε₂ | Largest shares |
| --- | --- | --- |
| 4.86 | 2.77 | Cu d → Ga p 20%, Cu d → Br p 18% and Cu d → Ga s 10% |
| 10.36 | 4.38 | Br p → Br p 17% and Br p → Br d 16% |


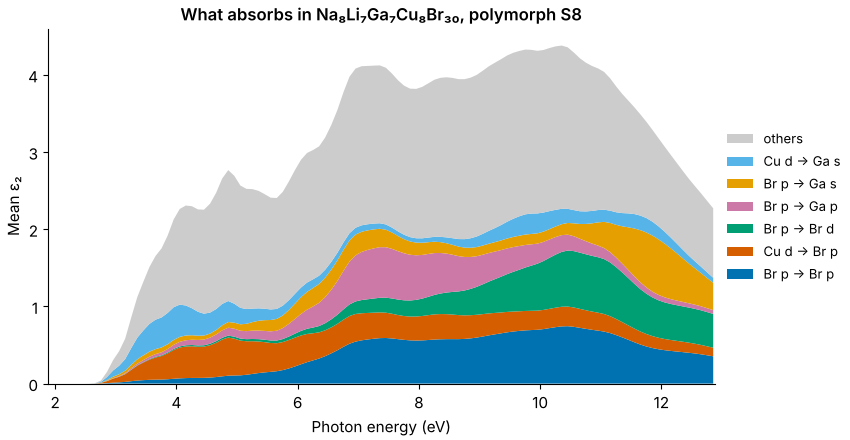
The mean ε₂, moved up by 1.01 eV to HSE06's gap, smoothed by 0.1 eV and split by the shells on which its transitions start and end. The shares are those at the coarser mesh's points, by the states' weights in the atoms' spheres.

#### Energy loss and films

A fast electron loses energy in proportion to −Im(1/ε), which peaks at a plasmon, where ε₁ passes through zero. A peak at which ε₁ stays far from zero comes from transitions between bands, and the main plasmon can lie above the range shown. Local fields, which are left out, move such peaks, and transitions above 30 eV count here only by their static part. The curve is highest near the end of its range, and isn't reliable there, since local fields can damp such a rise strongly and the calculated bands are running out.

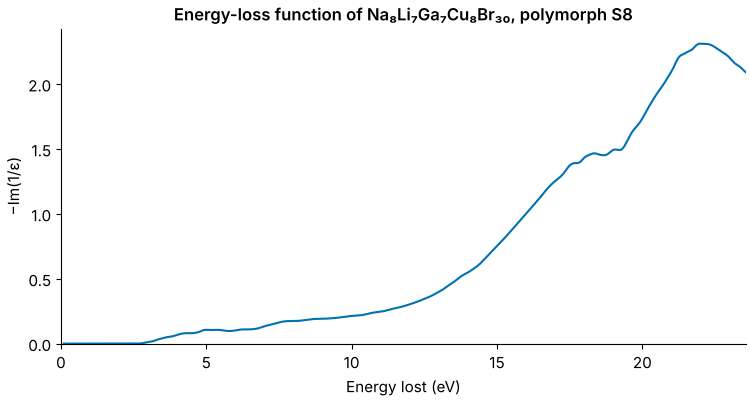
The loss function of the mean permittivity, as fast electrons would see it at small angles, moved up by 1.01 eV to HSE06's gap, smoothed by 0.1 eV.

A free-standing film of thickness d passes the share |(1 − r²) e^(iδ) / (1 − r² e^(2iδ))|² of the light, with r = (√ε − 1)/(√ε + 1) and δ = 2π √ε d/λ. The table gives it in %, for the mean permittivity.

| Wavelength (nm) | 50 nm | 200 nm | 1000 nm |
| --- | --- | --- | --- |
| 193 | 7.5 | 0.0 | 0.0 |
| 248 | 17.8 | 0.2 | 0.0 |
| 355 | 39.6 | 9.6 | 0.0 |
| 405 | 49.2 | 38.6 | 5.0 |
| 486 | 57.4 | 80.4 | 98.8 |
| 589 | 64.2 | 60.4 | 80.7 |
| 656 | 68.1 | 72.1 | 63.0 |
| 1064 | 83.6 | 78.9 | 88.4 |
| 1550 | 91.3 | 62.9 | 66.2 |
| 2500 | 96.4 | 70.2 | 66.4 |

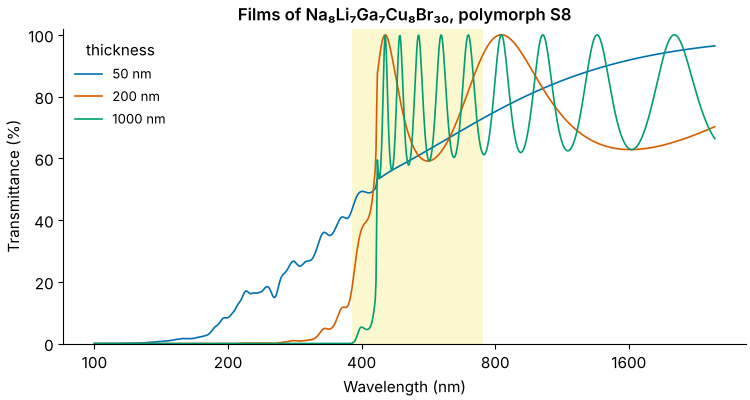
The transmittance of free-standing films of fine grains, with their interference fringes, moved up by 1.01 eV to HSE06's gap. Yellow marks the visible range.

#### Refractive index

Under the gap the principal indices are the roots of the tensor's eigenvalues, and the birefringence is the greatest less the least. The lattice's part, which lowers the index in the infrared, is left out.

| Wavelength (nm) | Least | Middle | Greatest | Mean | Birefringence |
| --- | --- | --- | --- | --- | --- |
| 486 | 2.173 | 2.199 | 2.218 | 2.197 | 0.044 |
| 589 | 2.110 | 2.118 | 2.135 | 2.121 | 0.025 |
| 656 | 2.088 | 2.094 | 2.110 | 2.097 | 0.022 |
| 1064 | 2.040 | 2.042 | 2.056 | 2.046 | 0.017 |
| 1550 | 2.026 | 2.028 | 2.042 | 2.032 | 0.016 |
| 2500 | 2.018 | 2.021 | 2.034 | 2.024 | 0.016 |
| 5000 | 2.015 | 2.018 | 2.030 | 2.021 | 0.016 |

The Abbe number is (n₅₈₉ − 1)/(n₄₈₆ − n₆₅₆) = 1.1210/0.09941 = 11. Infrared phonons and excitons, which are missing, would both lower it.

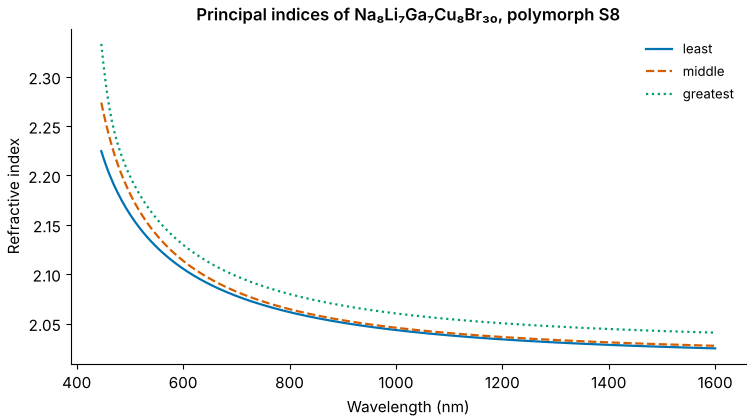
The three principal refractive indices where the crystal doesn't absorb by direct transitions, moved up by 1.01 eV to HSE06's gap. The lattice's part is left out.

Up to 2.16 eV the mean permittivity fits Sellmeier's form n² = 2.6767 + 1.4030 λ²/(λ² − 0.07973), with λ in µm, and misses by 3.3e-04 as a root mean square. From it come the group index, n − λ dn/dλ, and the dispersion of the group velocity, λ³/(2πc²) d²n/dλ². The lattice's part, which turns the dispersion negative in the infrared, is left out.

| Wavelength (nm) | Index | Group index | Dispersion (fs²/mm) |
| --- | --- | --- | --- |
| 589 | 2.121 | 2.377 | 1089 |
| 656 | 2.097 | 2.284 | 829 |
| 1064 | 2.046 | 2.102 | 345 |
| 1550 | 2.032 | 2.056 | 210 |
| 2500 | 2.024 | 2.033 | 122 |

#### Excitons

The gap is indirect, so this is the exciton between the two band edges, and not the one that light makes directly. The band structure's run gave the edges' curvatures along x, y and z, as inverse masses in units of the free electron's: 0.042, 0.094, 0.031 for holes and 0.157, 0.378, 0.672 for electrons. Their means are 0.056 and 0.402, so the reduced mass is μ = 1/(0.056 + 0.402) = 2.183. With the electronic permittivity ε = 4.08, the hydrogen model binds an exciton by 13.606 eV × μ/ε² = 1785 meV, at a radius of 0.529 Å × ε/μ = 1.0 Å. That radius is under 8 Å, the least at which the model is trusted here, so the number only says that the exciton is tightly bound.

#### As a solar absorber

A film of thickness d with a mirror behind it absorbs the share 1 − exp(−2αd) of each energy in the standard spectrum AM1.5G (ASTM G173, 1000 W/m²), which gives its short-circuit current J. Its dark current is taken as the emission of a perfect absorber with its gap of 2.8721 eV, without spin–orbit coupling, at 300 K: J₀ = 2πq (kT)³ (x² + 2x + 2) exp(−x)/(h³c²) = 1.94e-42 mA/cm², with q the electron's charge and x the gap over kT. So a weak edge lowers the current, and isn't allowed to raise the open-circuit voltage, V = kT ln(J/J₀ + 1)/q. The efficiency is the greatest power on the diode's curve, J × V × the fill factor, over the sunlight's. All the sunlight above the gap would give 2.6 mA/cm² and 6.1%, which is Shockley and Queisser's limit. Defects, reflection and transport are left out.

| Thickness (nm) | J (mA/cm²) | Share of the light above the gap (%) | V (V) | Fill factor | Efficiency (%) |
| --- | --- | --- | --- | --- | --- |
| 50 | 0.99 | 38 | 2.483 | 0.943 | 2.3 |
| 100 | 1.48 | 57 | 2.493 | 0.943 | 3.5 |
| 200 | 1.97 | 76 | 2.501 | 0.943 | 4.7 |
| 500 | 2.43 | 94 | 2.506 | 0.943 | 5.8 |
| 1000 | 2.55 | 98 | 2.507 | 0.943 | 6.0 |
| 2000 | 2.57 | 99 | 2.507 | 0.943 | 6.1 |
| 5000 | 2.57 | 99 | 2.507 | 0.943 | 6.1 |

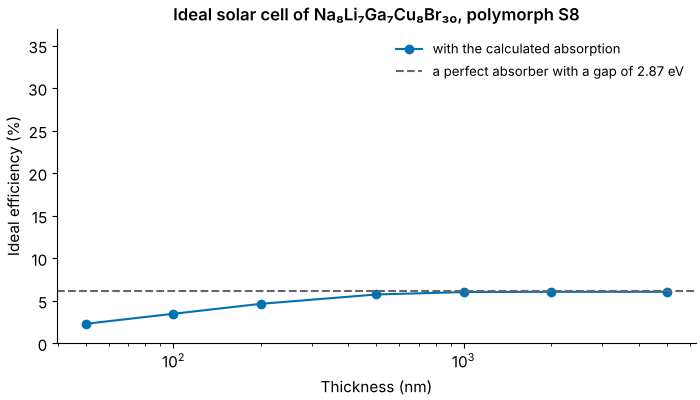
An ideal solar cell's efficiency against the film's thickness, with two passes of the light and a perfect absorber's dark current.

#### Error bars

Each value was found again from the coarser mesh's spectrum, and with the gap raised by its own error bar. Its error bar is the root of the sum of the two changes' squares. That covers the sampling of the Brillouin zone alone. The last column has each value with r²SCAN+rVV10's own gap, and so shows how much it hangs on the functional. Neither covers excitons, local fields or the lattice's motion.

|  | Finer mesh | Coarser mesh | Gap raised by its error bar | ± | With no shift |
| --- | --- | --- | --- | --- | --- |
| Mean electronic permittivity after the shift | 4.079 | 4.079 | 4.076 | 0.003 | 4.610 |
| Least principal permittivity | 4.054 | 4.045 | 4.051 | 0.010 | 4.577 |
| Greatest principal permittivity | 4.117 | 4.127 | 4.114 | 0.011 | 4.663 |
| Mean index at 589 nm | 2.1210 | 2.1220 | 2.1197 | 0.0016 | – |
| Birefringence at 589 nm without local fields | 0.0250 | 0.0292 | 0.0249 | 0.0042 | – |
| Abbe number | 11.3 | 11.0 | 11.4 | 0.3 | – |
| Energy at which absorption first reaches 1 per µm (eV) | 2.878 | 2.878 | 2.892 | 0.013 | 1.880 |
| Absorption 0.5 eV above the least direct gap (1/µm) | 8.69 | 9.08 | 8.71 | 0.39 | 5.98 |
| Absorption 1 eV above the least direct gap (1/µm) | 16.05 | 16.75 | 16.09 | 0.70 | 11.69 |
| Ideal solar efficiency of a 500 nm film (%) | 5.75 | 5.81 | 5.64 | 0.12 | 23.39 |
| Ideal solar efficiency of a 2 µm film (%) | 6.06 | 6.06 | 5.97 | 0.09 | 25.40 |
| Solar limit of a perfect absorber with the same gap (%) | 6.15 | 6.15 | 6.06 | 0.08 | 25.70 |
| Reflectance at 589 nm (%) | 12.90 | 12.92 | 12.88 | 0.02 | 17.05 |

The error bar of HSE06's gaps is the 0.0071 eV between its two meshes, and covers the mesh alone.

#### Limits

The shift rests on HSE06. Another hybrid can give another gap, which the error bars don't cover.

The exciton's radius is too small for the hydrogen model, so its binding is only a rough size.

Local fields differ between the axes, so they can change the birefringence by far more than its error bar here. A self-consistent response to a field includes them, and this spectrum doesn't.

Gaussians at a few k-points give the absorption just above the edge as separate bumps, and what they spill under the least direct gap is cut from ε₂ but kept in ε₁. So the onset and any thin film's efficiency are rough.





Further known sources of error: the limited number of empty bands.

## Carrier masses of Na8Li7Ga7Cu8Br30 (S8)

The bands are VASP's, in r²SCAN, with a Hubbard U where the polymorph has one.

The values are those of state S8, which stands for the polymorph.

### The bands

The cell, in Å, is the one relaxed in r²SCAN+rVV10, with 60 atoms. Tensors below are in its Cartesian frame, directions in square brackets are the nearest short multiples of its vectors, within 8°, and k-points are fractions of its reciprocal vectors.

```
   10.6589     0.0236     0.0003
   -4.3612    11.6711     0.0198
   -1.5916    -5.7391    11.7817
```

The density was found in r²SCAN without spin–orbit coupling, in VASP, with plane waves to 500 eV on a 3×3×3 mesh. rVV10, which serves the forces, is left out. The last run stopped on the change in energy, with the density's residual still at 0.058.

VASP printed these iterations, with the energy, its change and the residuals:

```
       N       E                     dE             d eps       ncg     rms          rms(c)
DAV:   1    -0.687679307142E+03   -0.68768E+03   -0.10516E+01  8864   0.112E+01    0.640E+00
DAV:   2    -0.687569793956E+03    0.10951E+00   -0.21214E+00  9528   0.143E+01    0.401E+00
DAV:   3    -0.687556372379E+03    0.13422E-01   -0.57350E-01 11456   0.586E+00    0.325E+00
DAV:   4    -0.687578147399E+03   -0.21775E-01   -0.31108E-01 14400   0.162E+00    0.459E+00
DAV:   5    -0.687579123115E+03   -0.97572E-03   -0.39059E-02 12432   0.873E-01    0.612E+00
DAV:   6    -0.687594794526E+03   -0.15671E-01   -0.95071E-02 13496   0.896E-01    0.421E+00
DAV:   7    -0.687594337735E+03    0.45679E-03   -0.68943E-02 14408   0.116E+00    0.356E+00
DAV:   8    -0.687595206756E+03   -0.86902E-03   -0.10128E-02 12376   0.277E-01    0.464E+00
DAV:   9    -0.687594837694E+03    0.36906E-03   -0.27702E-03 11344   0.304E-01    0.450E+00
DAV:  10    -0.687593529144E+03    0.13086E-02   -0.14430E-02 13328   0.386E-01    0.313E+00
DAV:  11    -0.687593520980E+03    0.81647E-05   -0.22052E-03 10400   0.101E-01    0.293E+00
DAV:  12    -0.687593236025E+03    0.28495E-03   -0.28930E-04  7280   0.631E-02    0.278E+00
DAV:  13    -0.687593152715E+03    0.83310E-04   -0.90670E-05  6224   0.348E-02    0.271E+00
DAV:  14    -0.687591696722E+03    0.14560E-02   -0.83452E-04  9240   0.217E-01    0.126E+00
DAV:  15    -0.687591085179E+03    0.61154E-03   -0.95386E-04 10720   0.945E-02    0.575E-01
DAV:  16    -0.687591095128E+03   -0.99485E-05   -0.11881E-04  6528   0.415E-02
   1 F= -.68759110E+03 E0= -.68759110E+03  d E =-.619401E-35
```

Transport needs the bands' slopes within a few kT of each edge, which a uniform mesh smooths over where a valley is narrow. So the levels were found on a 4×4×4 mesh. No band bends sharply enough near an edge to need a finer spacing there. The mesh has 36 distinct k-points. 31 valence and 6 conduction bands come within 1.2 eV of the edges, and BoltzTraP2 fitted each by a Fourier series that reaches 87 Å in real space. The density, the levels and the fit took 10613 s on 16 CPUs (AMD EPYC).

These are the levels in eV that VASP returned at those k-points, beginning with the nearest to either edge. V1 is the highest valence level and C1 the lowest conduction level.

| k | V3 | V2 | V1 | C1 | C2 | C3 |
| --- | --- | --- | --- | --- | --- | --- |
| (0.5, 0.5, 0.5) | 1.5802 | 1.6612 | 1.7520 | 3.6772 | 3.9554 | 4.5060 |
| (0.25, −0.25, 0) | 1.5536 | 1.6116 | 1.7368 | 3.6183 | 3.9607 | 4.4443 |
| (0.25, 0.5, −0.25) | 1.5713 | 1.6547 | 1.7511 | 3.6504 | 3.9489 | 4.4086 |
| (0, 0.5, 0) | 1.5434 | 1.6527 | 1.7510 | 3.6234 | 3.9339 | 4.3068 |
| (0, 0, 0) | 1.5617 | 1.6187 | 1.7369 | 3.6193 | 3.9188 | 4.4123 |
| (0, 0.5, 0.25) | 1.5661 | 1.6560 | 1.7493 | 3.6590 | 3.9357 | 4.2640 |
| (0.25, 0.5, 0.5) | 1.5811 | 1.6600 | 1.7491 | 3.6832 | 3.9526 | 4.3886 |
| (0.5, 0.25, 0.5) | 1.5754 | 1.6226 | 1.7481 | 3.6907 | 3.9788 | 4.3982 |
| (0.25, 0.25, −0.25) | 1.5656 | 1.6400 | 1.7478 | 3.6672 | 3.9407 | 4.3121 |
| (0, 0.5, 0.5) | 1.5810 | 1.6598 | 1.7474 | 3.6951 | 3.9339 | 4.2318 |
| (0, 0.25, 0.25) | 1.5806 | 1.6321 | 1.7462 | 3.6623 | 3.9354 | 4.3619 |
| (0.25, −0.25, 0.5) | 1.5850 | 1.6236 | 1.7459 | 3.6845 | 3.9675 | 4.4491 |
| (0.25, 0.5, 0) | 1.5453 | 1.6531 | 1.7451 | 3.6237 | 3.9507 | 4.3926 |
| (0.25, 0.25, 0.5) | 1.5831 | 1.6397 | 1.7457 | 3.7023 | 3.9477 | 4.2700 |
| (0.5, 0.5, 0.25) | 1.5663 | 1.6580 | 1.7454 | 3.6504 | 3.9581 | 4.4814 |
| (0.5, 0.25, −0.25) | 1.5632 | 1.6218 | 1.7453 | 3.6595 | 3.9658 | 4.4389 |
| (0.5, 0.5, 0) | 1.5443 | 1.6549 | 1.7379 | 3.6247 | 3.9654 | 4.4522 |
| (0, 0.25, 0.5) | 1.5918 | 1.6406 | 1.7445 | 3.6993 | 3.9288 | 4.3257 |
| (0.25, 0.25, 0) | 1.5487 | 1.6378 | 1.7443 | 3.6380 | 3.9407 | 4.3347 |
| (0, 0.25, 0) | 1.5498 | 1.6353 | 1.7441 | 3.6273 | 3.9249 | 4.3742 |
| (0.5, 0, 0.5) | 1.5536 | 1.5915 | 1.7436 | 3.7162 | 3.9977 | 4.2851 |
| (0.25, −0.25, −0.25) | 1.5788 | 1.6112 | 1.7434 | 3.6504 | 3.9639 | 4.4236 |
| (0.25, 0.5, 0.25) | 1.5614 | 1.6583 | 1.7433 | 3.6554 | 3.9553 | 4.3654 |
| (0.25, 0, 0.5) | 1.5765 | 1.6103 | 1.7428 | 3.7064 | 3.9659 | 4.3225 |
| (0.25, 0.25, 0.25) | 1.5713 | 1.6373 | 1.7428 | 3.6731 | 3.9508 | 4.2926 |
| (0, 0.25, −0.25) | 1.5664 | 1.6432 | 1.7427 | 3.6626 | 3.9182 | 4.3443 |
| (0, 0, 0.5) | 1.6032 | 1.6216 | 1.7407 | 3.6953 | 3.9402 | 4.3802 |
| (0.5, 0, 0.25) | 1.5537 | 1.5831 | 1.7402 | 3.6833 | 3.9887 | 4.3143 |
| (0.25, 0, −0.25) | 1.5634 | 1.6033 | 1.7400 | 3.6696 | 3.9537 | 4.3275 |
| (0.5, 0.25, 0.25) | 1.5641 | 1.6188 | 1.7398 | 3.6629 | 3.9801 | 4.3718 |
| (0.25, −0.25, 0.25) | 1.5641 | 1.6219 | 1.7395 | 3.6515 | 3.9601 | 4.4719 |
| (0.25, 0, 0.25) | 1.5744 | 1.5992 | 1.7389 | 3.6737 | 3.9662 | 4.3708 |
| (0, 0, 0.25) | 1.5840 | 1.6190 | 1.7387 | 3.6568 | 3.9279 | 4.3937 |
| (0.5, 0.25, 0) | 1.5467 | 1.6184 | 1.7366 | 3.6325 | 3.9669 | 4.4130 |
| (0.5, 0, 0) | 1.5476 | 1.5781 | 1.7361 | 3.6523 | 3.9761 | 4.3379 |
| (0.25, 0, 0) | 1.5534 | 1.5981 | 1.7356 | 3.6390 | 3.9527 | 4.3749 |

BoltzTraP2 returned 1.7520 eV for the valence band's top and 3.6176 eV for the conduction band's bottom. Their difference is a gap of 1.866 eV, against 1.867 eV in the run that relaxed the cell, which had rVV10 and other settings. A semilocal gap is too narrow, and a hybrid functional widens it by mixing in exact exchange. In separate runs in our DFT code, the dielectric-dependent hybrid of r²SCAN made this state's gap 1.688 eV wider than r²SCAN did, so for transport the two sides were moved that much further apart. That matters only for carriers that heat excites across it, and leaves the masses as they are.

A series can swing between its points, so 36 further k-points beside the edges were calculated and kept out of the fit:

| k | V1 calculated | V1 fitted | C1 calculated | C1 fitted |
| --- | --- | --- | --- | --- |
| (0.007, −0.018, −0.011) | 1.7370 | 1.7369 | 3.6194 | 3.6194 |
| (−0.039, −0.013, 0.028) | 1.7370 | 1.7370 | 3.6209 | 3.6210 |
| (−0.024, 0.048, −0.071) | 1.7370 | 1.7370 | 3.6228 | 3.6232 |
| (−0.102, 0.088, 0.057) | 1.7371 | 1.7371 | 3.6211 | 3.6221 |
| (0.007, 0.482, −0.011) | 1.7510 | 1.7510 | 3.6236 | 3.6236 |
| (−0.039, 0.487, 0.028) | 1.7509 | 1.7509 | 3.6238 | 3.6239 |
| (−0.024, −0.452, −0.071) | 1.7507 | 1.7506 | 3.6275 | 3.6277 |
| (−0.102, −0.412, 0.057) | 1.7505 | 1.7503 | 3.6279 | 3.6281 |
| (0.007, 0.482, 0.239) | 1.7495 | 1.7494 | 3.6567 | 3.6568 |
| (−0.039, 0.487, 0.278) | 1.7498 | 1.7499 | 3.6640 | 3.6642 |
| (−0.024, −0.452, 0.179) | 1.7499 | 1.7499 | 3.6441 | 3.6442 |
| (−0.102, −0.412, 0.307) | 1.7494 | 1.7496 | 3.6715 | 3.6714 |
| (0.257, 0.482, −0.011) | 1.7454 | 1.7454 | 3.6243 | 3.6243 |
| (0.211, 0.487, 0.028) | 1.7463 | 1.7463 | 3.6250 | 3.6254 |
| (0.226, −0.452, −0.071) | 1.7465 | 1.7466 | 3.6241 | 3.6240 |
| (0.148, −0.412, 0.057) | 1.7453 | 1.7454 | 3.6241 | 3.6249 |
| (0.257, 0.482, 0.489) | 1.7489 | 1.7489 | 3.6836 | 3.6837 |
| (0.211, 0.487, −0.472) | 1.7492 | 1.7492 | 3.6849 | 3.6853 |
| (0.226, −0.452, 0.429) | 1.7469 | 1.7469 | 3.6810 | 3.6807 |
| (0.148, −0.412, −0.443) | 1.7485 | 1.7487 | 3.6849 | 3.6849 |
| (0.257, 0.482, −0.261) | 1.7513 | 1.7513 | 3.6527 | 3.6528 |
| (0.211, 0.487, −0.222) | 1.7512 | 1.7513 | 3.6464 | 3.6467 |
| (0.226, −0.452, −0.321) | 1.7508 | 1.7511 | 3.6636 | 3.6633 |
| (0.148, −0.412, −0.193) | 1.7497 | 1.7500 | 3.6412 | 3.6413 |
| (0.257, −0.268, −0.011) | 1.7373 | 1.7373 | 3.6183 | 3.6181 |
| (0.211, −0.263, 0.028) | 1.7379 | 1.7379 | 3.6178 | 3.6182 |
| (0.226, −0.202, −0.071) | 1.7373 | 1.7373 | 3.6219 | 3.6223 |
| (0.148, −0.162, 0.057) | 1.7364 | 1.7365 | 3.6201 | 3.6217 |
| (−0.493, 0.482, −0.011) | 1.7379 | 1.7379 | 3.6247 | 3.6247 |
| (0.461, 0.487, 0.028) | 1.7381 | 1.7381 | 3.6253 | 3.6251 |
| (0.476, −0.452, −0.071) | 1.7385 | 1.7385 | 3.6272 | 3.6270 |
| (0.398, −0.412, 0.057) | 1.7379 | 1.7379 | 3.6245 | 3.6240 |
| (−0.493, 0.482, 0.489) | 1.7519 | 1.7520 | 3.6772 | 3.6772 |
| (0.461, 0.487, −0.472) | 1.7520 | 1.7520 | 3.6768 | 3.6768 |
| (0.476, −0.452, 0.429) | 1.7512 | 1.7512 | 3.6747 | 3.6745 |
| (0.398, −0.412, −0.443) | 1.7509 | 1.7509 | 3.6760 | 3.6756 |

Over all the bands, weighted by how near each level is to its edge, the root mean square miss is 0.6 meV. The series overshoots the calculated edges by 1 meV at most.

### Valleys and band edges

A valley is a minimum of a band's distance from the gap. Minima with a barrier of under 15 meV between them count as one valley, which is placed at a point of symmetry if it holds one, and its depth is that of its lowest point. These lie within 0.3 eV of their edge. Copies are those that symmetry makes, less any that are joined in that way, and more copies or bands hold more carriers at the same energy.

| Carriers | k | Depth (eV) | Copies | Bands |
| --- | --- | --- | --- | --- |
| holes | (0.5, 0.5, 0.5) | 0.000 | 1 | 1 |
| holes | (0.5, 0.5, 0.5) | 0.091 | 1 | 1 |
| holes | (0, 0, 0.5) | 0.149 | 1 | 1 |
| holes | (0, 0.5, 0.5) | 0.261 | 1 | 1 |
| holes | (0, 0, 0) | 0.276 | 1 | 1 |
| electrons | (0, 0, 0) | 0.000 | 1 | 1 |
| electrons | (0, 0, 0) | 0.298 | 1 | 1 |

The highest valence band is 0.02 eV wide among the calculated points, and the lowest conduction band 0.10 eV.

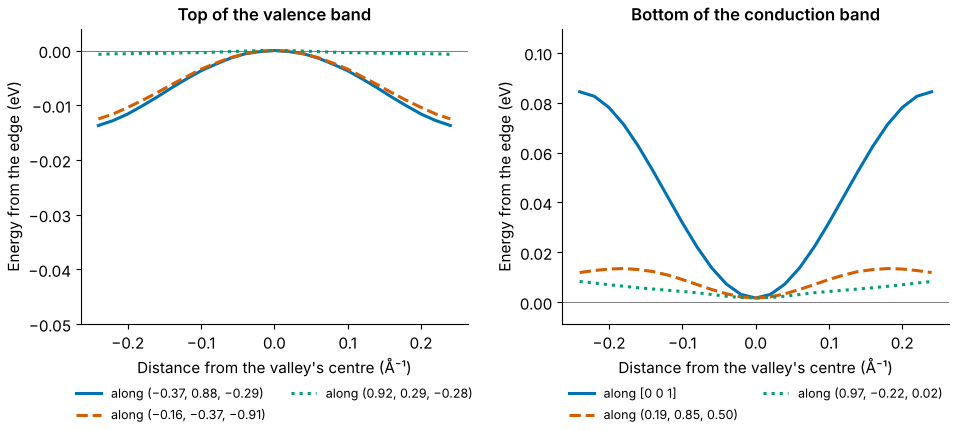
The interpolated bands of Na8Li7Ga7Cu8Br30 (S8) near each edge, in r²SCAN, along the three principal axes of that side's conductivity. Thick lines are the band at the edge, and thin ones any of the next three that come into view. The two panels have their own scales.

The band at the holes' edge, in eV from that edge, through k = (0.5, 0.5, 0.5):

| Distance (Å⁻¹) | Along (−0.37, 0.88, −0.29) | Along (−0.16, −0.37, −0.91) | Along (0.92, 0.29, −0.28) |
| --- | --- | --- | --- |
| −0.24 | −0.0137 | −0.0125 | −0.0007 |
| −0.22 | −0.0128 | −0.0116 | −0.0006 |
| −0.20 | −0.0116 | −0.0104 | −0.0006 |
| −0.18 | −0.0101 | −0.0091 | −0.0005 |
| −0.16 | −0.0085 | −0.0077 | −0.0005 |
| −0.14 | −0.0068 | −0.0062 | −0.0005 |
| −0.12 | −0.0052 | −0.0048 | −0.0004 |
| −0.10 | −0.0037 | −0.0034 | −0.0004 |
| −0.08 | −0.0025 | −0.0023 | −0.0003 |
| −0.06 | −0.0014 | −0.0013 | −0.0002 |
| −0.04 | −0.0006 | −0.0006 | −0.0001 |
| −0.02 | −0.0002 | −0.0001 | 0.0000 |
| 0.00 | 0.0000 | 0.0000 | 0.0000 |
| 0.02 | −0.0002 | −0.0001 | 0.0000 |
| 0.04 | −0.0006 | −0.0006 | −0.0001 |
| 0.06 | −0.0014 | −0.0013 | −0.0002 |
| 0.08 | −0.0025 | −0.0023 | −0.0003 |
| 0.10 | −0.0037 | −0.0034 | −0.0004 |
| 0.12 | −0.0052 | −0.0048 | −0.0004 |
| 0.14 | −0.0068 | −0.0062 | −0.0005 |
| 0.16 | −0.0085 | −0.0077 | −0.0005 |
| 0.18 | −0.0101 | −0.0091 | −0.0005 |
| 0.20 | −0.0116 | −0.0104 | −0.0006 |
| 0.22 | −0.0128 | −0.0116 | −0.0006 |
| 0.24 | −0.0137 | −0.0125 | −0.0007 |

Its rise is its mean move away from the gap at ±0.04 Å⁻¹, and a parabola has m/mₑ = 3.81 eV Å² × k² over that rise. These masses are the fitted series' at this one point, and the next section's average over all the warm carriers. A rise that is smaller than the fit's miss of 0.6 meV gives only a rough one.

| Along | Rise (meV) | Mass (mₑ) |
| --- | --- | --- |
| (−0.37, 0.88, −0.29) | 0.60 | 10 |
| (−0.16, −0.37, −0.91) | 0.60 | 10 |
| (0.92, 0.29, −0.28) | 0.10 | flat |

The band at the electrons' edge, in eV from that edge, through k = (0, 0, 0):

| Distance (Å⁻¹) | Along [0 0 1] | Along (0.19, 0.85, 0.50) | Along (0.97, −0.22, 0.02) |
| --- | --- | --- | --- |
| −0.24 | 0.0844 | 0.0119 | 0.0083 |
| −0.22 | 0.0826 | 0.0127 | 0.0077 |
| −0.20 | 0.0781 | 0.0133 | 0.0070 |
| −0.18 | 0.0713 | 0.0135 | 0.0064 |
| −0.16 | 0.0626 | 0.0131 | 0.0058 |
| −0.14 | 0.0527 | 0.0123 | 0.0053 |
| −0.12 | 0.0423 | 0.0109 | 0.0048 |
| −0.10 | 0.0319 | 0.0091 | 0.0043 |
| −0.08 | 0.0222 | 0.0071 | 0.0038 |
| −0.06 | 0.0138 | 0.0051 | 0.0031 |
| −0.04 | 0.0073 | 0.0034 | 0.0024 |
| −0.02 | 0.0031 | 0.0021 | 0.0019 |
| 0.00 | 0.0017 | 0.0017 | 0.0017 |
| 0.02 | 0.0031 | 0.0021 | 0.0019 |
| 0.04 | 0.0073 | 0.0034 | 0.0024 |
| 0.06 | 0.0138 | 0.0051 | 0.0031 |
| 0.08 | 0.0222 | 0.0071 | 0.0038 |
| 0.10 | 0.0319 | 0.0091 | 0.0043 |
| 0.12 | 0.0423 | 0.0109 | 0.0048 |
| 0.14 | 0.0527 | 0.0123 | 0.0053 |
| 0.16 | 0.0626 | 0.0131 | 0.0058 |
| 0.18 | 0.0713 | 0.0135 | 0.0064 |
| 0.20 | 0.0781 | 0.0133 | 0.0070 |
| 0.22 | 0.0826 | 0.0127 | 0.0077 |
| 0.24 | 0.0844 | 0.0119 | 0.0083 |

Its rises and masses are found in the same way.

| Along | Rise (meV) | Mass (mₑ) |
| --- | --- | --- |
| [0 0 1] | 5.60 | 1.1 |
| (0.19, 0.85, 0.50) | 1.70 | 3.6 |
| (0.97, −0.22, 0.02) | 0.70 | 8.7 |

### Effective masses

The mass that counts for conduction averages over every valley and band that the carriers occupy. With one time τ between collisions, σ = ne²τ/m, so the calculated σ/τ and n give the tensor 1/m without any knowledge of τ.

For holes at 300 K, BoltzTraP2 returned these densities and conductivities, with σ/τ in 10¹⁶ S/(m s):

| Fermi level into the band (eV) | Holes per cm³ | xx | xy | xz | yy | yz | zz |
| --- | --- | --- | --- | --- | --- | --- | --- |
| −0.290 | 1.35×10¹⁶ | 0.0001 | −0.0001 | 0.0001 | 0.0004 | −0.0001 | 0.0002 |
| −0.270 | 2.92×10¹⁶ | 0.0003 | −0.0003 | 0.0001 | 0.0009 | −0.0001 | 0.0005 |
| −0.250 | 6.34×10¹⁶ | 0.0007 | −0.0006 | 0.0003 | 0.0020 | −0.0003 | 0.0011 |
| −0.230 | 1.37×10¹⁷ | 0.0015 | −0.0013 | 0.0007 | 0.0044 | −0.0007 | 0.0024 |
| −0.210 | 2.98×10¹⁷ | 0.0032 | −0.0029 | 0.0015 | 0.0096 | −0.0014 | 0.0052 |
| −0.190 | 6.45×10¹⁷ | 0.0070 | −0.0063 | 0.0032 | 0.0208 | −0.0031 | 0.0113 |
| −0.170 | 1.40×10¹⁸ | 0.0152 | −0.0136 | 0.0069 | 0.0450 | −0.0067 | 0.0244 |
| −0.150 | 3.03×10¹⁸ | 0.0330 | −0.0295 | 0.0148 | 0.0974 | −0.0144 | 0.0527 |
| −0.130 | 6.54×10¹⁸ | 0.0712 | −0.0637 | 0.0320 | 0.2104 | −0.0311 | 0.1138 |
| −0.110 | 1.41×10¹⁹ | 0.1531 | −0.1372 | 0.0685 | 0.4527 | −0.0668 | 0.2440 |
| −0.090 | 3.02×10¹⁹ | 0.3263 | −0.2936 | 0.1447 | 0.9658 | −0.1417 | 0.5168 |
| −0.070 | 6.38×10¹⁹ | 0.6827 | −0.6190 | 0.2970 | 2.0249 | −0.2933 | 1.0670 |

Between those rows, the 1.0×10¹⁷ holes per cm³ of a net doping of 10¹⁷ have this σ/τ, in the same unit:

```
    0.001091    -0.000975     0.000492
   -0.000975     0.003222    -0.000478
    0.000492    -0.000478     0.001747
```

Dividing by ne²/mₑ = 0.2818, also in that unit, gives 1/m in 1/mₑ:

```
    0.00387    -0.00346     0.00174
   -0.00346     0.01143    -0.00170
    0.00174    -0.00170     0.00620
```

Its principal masses are over 30 along (−0.37, 0.88, −0.29), over 30 along (0.16, 0.37, 0.91) and over 30 along (0.92, 0.29, −0.28). The conductivity mass of grains side by side is their harmonic mean, 140 mₑ, which says only that the band is flat and its carriers are localised. The Fermi level lies 0.238 eV from the edge, inside the gap, where one parabolic band of free electrons would hold 2.50×10¹⁵ per cm³. The density-of-states mass is therefore (1.00×10¹⁷/2.50×10¹⁵)^(2/3) = 11.7 mₑ.

With four different tenths of the k-points left out of the fit, though never the two at the edges, the conductivity mass is 140.2, 140.8, 144.3 and 143.3. Its largest change, 4.7 mₑ, is taken as the error from the sampling.

For electrons at 300 K, BoltzTraP2 returned these densities and conductivities, with σ/τ in 10¹⁶ S/(m s):

| Fermi level into the band (eV) | Electrons per cm³ | xx | xy | xz | yy | yz | zz |
| --- | --- | --- | --- | --- | --- | --- | --- |
| −0.270 | 1.08×10¹⁶ | 0.0006 | 0.0008 | −0.0012 | 0.0037 | −0.0046 | 0.0093 |
| −0.250 | 2.33×10¹⁶ | 0.0014 | 0.0018 | −0.0026 | 0.0080 | −0.0099 | 0.0202 |
| −0.230 | 5.05×10¹⁶ | 0.0030 | 0.0038 | −0.0056 | 0.0173 | −0.0215 | 0.0439 |
| −0.210 | 1.10×10¹⁷ | 0.0066 | 0.0083 | −0.0121 | 0.0376 | −0.0466 | 0.0951 |
| −0.190 | 2.37×10¹⁷ | 0.0143 | 0.0180 | −0.0262 | 0.0814 | −0.1010 | 0.2060 |
| −0.170 | 5.14×10¹⁷ | 0.0309 | 0.0390 | −0.0568 | 0.1764 | −0.2189 | 0.4463 |
| −0.150 | 1.11×10¹⁸ | 0.0669 | 0.0845 | −0.1231 | 0.3819 | −0.4739 | 0.9663 |
| −0.130 | 2.41×10¹⁸ | 0.1446 | 0.1826 | −0.2661 | 0.8257 | −1.0248 | 2.0896 |
| −0.110 | 5.21×10¹⁸ | 0.3115 | 0.3934 | −0.5739 | 1.7802 | −2.2098 | 4.5061 |
| −0.090 | 1.12×10¹⁹ | 0.6661 | 0.8422 | −1.2303 | 3.8139 | −4.7366 | 9.6593 |
| −0.070 | 2.39×10¹⁹ | 1.4029 | 1.7773 | −2.6050 | 8.0636 | −10.0244 | 20.4462 |
| −0.050 | 5.00×10¹⁹ | 2.8638 | 3.6438 | −5.3758 | 16.5923 | −20.6682 | 42.1706 |

Between those rows, the 1.0×10¹⁷ electrons per cm³ of a net doping of 10¹⁷ have this σ/τ, in the same unit:

```
    0.006013     0.007587    -0.011052
    0.007587     0.034305    -0.042566
   -0.011052    -0.042566     0.086792
```

Dividing by ne²/mₑ = 0.2818, also in that unit, gives 1/m in 1/mₑ:

```
    0.02134     0.02692    -0.03922
    0.02692     0.12174    -0.15105
   -0.03922    -0.15105     0.30800
```

Its principal masses are 2.5 along [0 0 1], 26 along (0.19, 0.85, 0.50) and over 30 along (0.97, −0.22, 0.02). The conductivity mass of grains side by side is their harmonic mean, 6.65 mₑ. The Fermi level lies 0.212 eV from the edge, inside the gap, where one parabolic band of free electrons would hold 6.79×10¹⁵ per cm³. The density-of-states mass is therefore (1.00×10¹⁷/6.79×10¹⁵)^(2/3) = 6.01 mₑ.

With four different tenths of the k-points left out of the fit, though never the two at the edges, the conductivity mass is 6.829, 6.683, 6.687 and 6.599. Its largest change, 0.18 mₑ, is taken as the error from the sampling. BoltzTraP2's four fits and sums, for both carriers, took 11 s on 4 CPUs (AMD EPYC).

Hotter carriers reach further from the edge, where a band is no longer a parabola and other valleys begin:

| Carriers | T (K) | Lightest | Middle | Heaviest | Conductivity mass | Density-of-states mass |
| --- | --- | --- | --- | --- | --- | --- |
| holes | 300 | over 30 | over 30 | over 30 | over 30 | 11.7 |
| holes | 600 | over 30 | over 30 | over 30 | over 30 | 7.12 |
| holes | 900 | over 30 | over 30 | over 30 | over 30 | 5.66 |
| electrons | 300 | 2.51 | 26.2 | over 30 | 6.65 | 6.01 |
| electrons | 600 | 4.44 | over 30 | over 30 | 11.8 | 4.36 |
| electrons | 900 | 6.59 | over 30 | over 30 | 17.3 | 3.42 |

### The undoped crystal

A band holds carriers as N = 2(m kT/2πħ²)^(3/2) levels at its edge would, with m the density-of-states mass above. Heat then excites nᵢ = √(N_c N_v) exp(−E_g/2kT) of each kind. The gap is 1.866 + 1.688 = 3.554 eV, with the correction from the dielectric-dependent hybrid of r²SCAN, and is kept at its value for atoms at rest. Hybrids differ in how much exact exchange they mix in, and so in the gap. In the calculation of this polymorph's optics, HSE06 widens it by 2.872 − 1.867 = 1.005 eV. That would multiply nᵢ at 300 K by exp((1.688 − 1.005) eV/2kT), which is about 5.5×10⁵, and shows how uncertain nᵢ is.

| T (K) | N_c (per cm³) | N_v (per cm³) | E_g/2kT | nᵢ (per cm³) | Fermi level above the valence top (eV) |
| --- | --- | --- | --- | --- | --- |
| 300 | 3.69×10²⁰ | 1.00×10²¹ | 68.73 | 8.62×10⁻¹⁰ | 1.790 |
| 600 | 6.46×10²⁰ | 1.35×10²¹ | 34.36 | 1.11×10⁶ | 1.796 |
| 900 | 8.26×10²⁰ | 1.76×10²¹ | 22.91 | 1.35×10¹¹ | 1.806 |

### Limits

A mass's error bar is its largest change when a tenth of the k-points is left out of the fit. That covers the sampling alone, and not the functional or the model. Spin–orbit coupling is left out of S8, though heavy elements make up much of a band edge in the run that relaxed the cell, so that side's mass is uncertain. No Boltzmann mobility is given for holes. The holes' conductivity mass is over 3 electron masses, so they would go only about an atomic spacing between collisions, and band transport doesn't describe them. No Boltzmann mobility is given for electrons. The electrons' conductivity mass is over 3 electron masses, so they would go only about an atomic spacing between collisions, and band transport doesn't describe them. Whether the crystal can be doped is a question for its defects.

## Thermoelectric transport in Na8Li7Ga7Cu8Br30 (S8)

The bands are VASP's, in r²SCAN, with a Hubbard U where the polymorph has one.

The values are those of state S8, which stands for the polymorph. The bands, and any rates of scattering, are those of the calculation of the carriers.

### From the bands alone

The Seebeck coefficient S is the mean entropy that a carrier takes with it, over its charge. It depends on how the time between collisions changes with energy, and not on its size, so with few carriers, all of one kind, the bands nearly settle it. Rigid bands are filled to each doping. Two simple models show how much it hangs on the scattering: one time for all carriers, and a rate in proportion to the density of states, as sound waves give. σ/τ is the conductivity for each second of that one time. A mean S is tr(σS)/tr σ, in which each direction counts by its conductivity, so off-diagonal terms can put it outside the three entries shown. The second model's rate can turn the sign of S, which is that model's doing and no prediction. Where heat excites about as many carriers as the doping gives, electrons and holes cancel in S, which then hangs on the gap and on the ratio of their times.

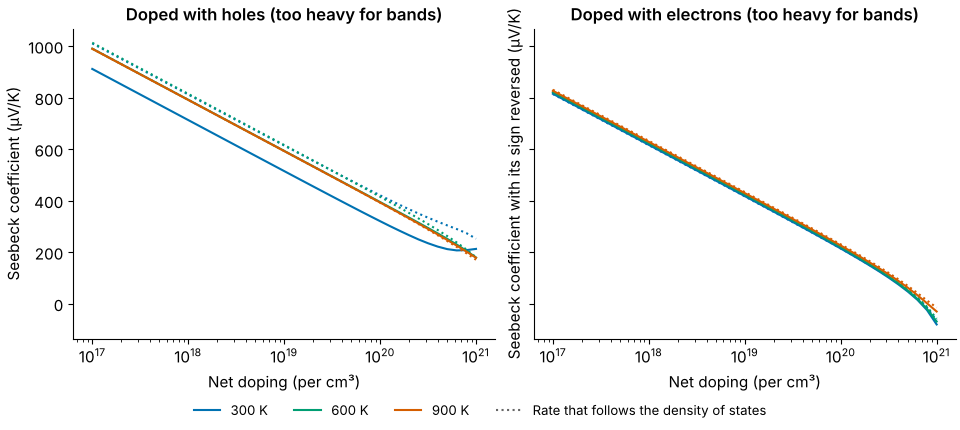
The Seebeck coefficient of Na8Li7Ga7Cu8Br30 (S8) from its bands alone, for grains side by side. Solid lines give every carrier the same time between collisions, and dotted ones a rate of scattering in proportion to the density of states. Where the carriers are too heavy for bands, the values are only formal.

With holes, which are too heavy for band transport, so that these are formal values, BoltzTraP2's sums give the following, with S in μV/K:

| T (K) | Net doping per cm³ | Fermi level into the band (eV) | S xx | S yy | S zz | Mean S | Mean S in the second model | σ/τ (S/(m s)) |
| --- | --- | --- | --- | --- | --- | --- | --- | --- |
| 300 | 10¹⁷ | −0.238 | +931 | +927 | +844 | +911 | +1010 | 2.02×10¹³ |
| 300 | 3×10¹⁷ | −0.210 | +837 | +833 | +749 | +817 | +916 | 6.06×10¹³ |
| 300 | 10¹⁸ | −0.179 | +733 | +729 | +645 | +713 | +812 | 2.02×10¹⁴ |
| 300 | 3×10¹⁸ | −0.150 | +638 | +634 | +550 | +618 | +717 | 6.05×10¹⁴ |
| 300 | 10¹⁹ | −0.119 | +535 | +531 | +446 | +515 | +614 | 2.01×10¹⁵ |
| 300 | 3×10¹⁹ | −0.090 | +441 | +437 | +351 | +421 | +520 | 5.99×10¹⁵ |
| 300 | 10²⁰ | −0.058 | +341 | +337 | +245 | +320 | +421 | 1.94×10¹⁶ |
| 300 | 3×10²⁰ | −0.025 | +258 | +254 | +144 | +238 | +337 | 5.44×10¹⁶ |
| 300 | 10²¹ | +0.030 | +226 | +212 | +66 | +213 | +252 | 1.92×10¹⁷ |
| 600 | 10¹⁷ | −0.492 | +1007 | +988 | +962 | +990 | +1013 | 2.71×10¹³ |
| 600 | 3×10¹⁷ | −0.435 | +913 | +893 | +868 | +895 | +918 | 8.12×10¹³ |
| 600 | 10¹⁸ | −0.373 | +809 | +790 | +764 | +792 | +815 | 2.71×10¹⁴ |
| 600 | 3×10¹⁸ | −0.316 | +714 | +695 | +669 | +697 | +720 | 8.13×10¹⁴ |
| 600 | 10¹⁹ | −0.253 | +611 | +591 | +566 | +593 | +616 | 2.71×10¹⁵ |
| 600 | 3×10¹⁹ | −0.196 | +516 | +496 | +472 | +498 | +521 | 8.16×10¹⁵ |
| 600 | 10²⁰ | −0.132 | +412 | +392 | +371 | +395 | +415 | 2.75×10¹⁶ |
| 600 | 3×10²⁰ | −0.069 | +316 | +294 | +284 | +299 | +314 | 8.55×10¹⁶ |
| 600 | 10²¹ | +0.019 | +201 | +169 | +212 | +179 | +180 | 3.41×10¹⁷ |
| 900 | 10¹⁷ | −0.758 | +1016 | +983 | +1011 | +989 | +990 | 2.93×10¹³ |
| 900 | 3×10¹⁷ | −0.673 | +921 | +888 | +916 | +895 | +895 | 8.80×10¹³ |
| 900 | 10¹⁸ | −0.579 | +817 | +785 | +813 | +791 | +791 | 2.93×10¹⁴ |
| 900 | 3×10¹⁸ | −0.494 | +723 | +690 | +718 | +696 | +697 | 8.80×10¹⁴ |
| 900 | 10¹⁹ | −0.401 | +619 | +586 | +614 | +592 | +593 | 2.93×10¹⁵ |
| 900 | 3×10¹⁹ | −0.315 | +524 | +491 | +520 | +497 | +498 | 8.82×10¹⁵ |
| 900 | 10²⁰ | −0.219 | +420 | +386 | +417 | +393 | +392 | 2.96×10¹⁶ |
| 900 | 3×10²⁰ | −0.128 | +323 | +287 | +324 | +295 | +293 | 9.01×10¹⁶ |
| 900 | 10²¹ | −0.012 | +210 | +168 | +223 | +178 | +170 | 3.12×10¹⁷ |

With four different tenths of the k-points left out of the fit, the mean S at 300 K and 10¹⁹ holes per cm³ is +513.4, +513.2, +517.1 and +515.1.

With electrons, which are too heavy for band transport, so that these are formal values, BoltzTraP2's sums give the following, with S in μV/K:

| T (K) | Net doping per cm³ | Fermi level into the band (eV) | S xx | S yy | S zz | Mean S | Mean S in the second model | σ/τ (S/(m s)) |
| --- | --- | --- | --- | --- | --- | --- | --- | --- |
| 300 | 10¹⁷ | −0.212 | −797 | −813 | −818 | −815 | −814 | 4.24×10¹⁴ |
| 300 | 3×10¹⁷ | −0.184 | −702 | −718 | −723 | −720 | −719 | 1.27×10¹⁵ |
| 300 | 10¹⁸ | −0.153 | −598 | −614 | −619 | −616 | −615 | 4.23×10¹⁵ |
| 300 | 3×10¹⁸ | −0.124 | −503 | −519 | −524 | −522 | −521 | 1.27×10¹⁶ |
| 300 | 10¹⁹ | −0.093 | −399 | −415 | −420 | −418 | −417 | 4.21×10¹⁶ |
| 300 | 3×10¹⁹ | −0.064 | −304 | −320 | −324 | −322 | −321 | 1.25×10¹⁷ |
| 300 | 10²⁰ | −0.030 | −197 | −213 | −217 | −214 | −214 | 3.97×10¹⁷ |
| 300 | 3×10²⁰ | +0.006 | −94 | −109 | −108 | −107 | −109 | 1.02×10¹⁸ |
| 300 | 10²¹ | +0.076 | +71 | +60 | +82 | +81 | +65 | 1.20×10¹⁸ |
| 600 | 10¹⁷ | −0.454 | −833 | −824 | −821 | −821 | −823 | 2.39×10¹⁴ |
| 600 | 3×10¹⁷ | −0.397 | −738 | −730 | −726 | −726 | −729 | 7.18×10¹⁴ |
| 600 | 10¹⁸ | −0.335 | −634 | −626 | −623 | −622 | −625 | 2.39×10¹⁵ |
| 600 | 3×10¹⁸ | −0.278 | −540 | −531 | −528 | −528 | −530 | 7.17×10¹⁵ |
| 600 | 10¹⁹ | −0.215 | −436 | −427 | −424 | −423 | −426 | 2.38×10¹⁶ |
| 600 | 3×10¹⁹ | −0.157 | −341 | −331 | −328 | −328 | −330 | 7.03×10¹⁶ |
| 600 | 10²⁰ | −0.092 | −235 | −224 | −220 | −220 | −223 | 2.23×10¹⁷ |
| 600 | 3×10²⁰ | −0.024 | −138 | −117 | −111 | −111 | −115 | 5.68×10¹⁷ |
| 600 | 10²¹ | +0.097 | −100 | +55 | +77 | +69 | +58 | 6.91×10¹⁷ |
| 900 | 10¹⁷ | −0.699 | −892 | −834 | −824 | −826 | −831 | 1.63×10¹⁴ |
| 900 | 3×10¹⁷ | −0.614 | −798 | −740 | −729 | −732 | −736 | 4.88×10¹⁴ |
| 900 | 10¹⁸ | −0.521 | −694 | −636 | −626 | −628 | −632 | 1.63×10¹⁵ |
| 900 | 3×10¹⁸ | −0.436 | −599 | −541 | −531 | −533 | −537 | 4.87×10¹⁵ |
| 900 | 10¹⁹ | −0.342 | −496 | −437 | −427 | −429 | −433 | 1.62×10¹⁶ |
| 900 | 3×10¹⁹ | −0.255 | −402 | −342 | −331 | −333 | −338 | 4.78×10¹⁶ |
| 900 | 10²⁰ | −0.158 | −300 | −235 | −223 | −226 | −230 | 1.51×10¹⁷ |
| 900 | 3×10²⁰ | −0.059 | −215 | −131 | −115 | −119 | −125 | 3.87×10¹⁷ |
| 900 | 10²¹ | +0.106 | −174 | −5 | +54 | +31 | +15 | 5.48×10¹⁷ |

With four different tenths of the k-points left out of the fit, the mean S at 300 K and 10¹⁹ electrons per cm³ is −418.4, −417.3, −415.6 and −417.5.

### Limits

The error bar on a Seebeck coefficient from the bands alone is its largest change when a tenth of the k-points is left out of the fit. That covers the sampling alone, and not the functional or the model. Spin–orbit coupling is left out of S8, though heavy elements make up much of a band edge in the run that relaxed the cell, so that side's mass is uncertain. No power factor is given for holes. The holes' conductivity mass is over 3 electron masses, so they would go only about an atomic spacing between collisions, and band transport doesn't describe them. No power factor is given for electrons. The electrons' conductivity mass is over 3 electron masses, so they would go only about an atomic spacing between collisions, and band transport doesn't describe them. The holes are so heavy that they may hop, and the Seebeck coefficient of a band then doesn't apply. The electrons are so heavy that they may hop, and the Seebeck coefficient of a band then doesn't apply. The bands are taken as rigid, and as they are at 0 K. Whether the crystal can be doped so far, or survives these temperatures, isn't decided here.
